# Simulated properties of Er3Al4O4F13, polymorph S3

The nominal charges in Er3Al4O4F13 are Er +3, Al +3, O -2 and F -1. A structure search gave the polymorphs and their orderings their names. “The learned potential” is the interatomic potential of that search. Our DFT code, like VASP, is a plane-wave DFT code. r²SCAN+EpsX is a hybrid whose share of exact exchange is set by the crystal's calculated ε∞. These logs supplement a report on the compound, whose other calculations supply the inputs that aren't derived here.

S3, an ordered state, as relaxed in r²SCAN+rVV10 with no U, in fractional coordinates:
P1; a 4.704, b 7.224, c 8.138, α 81.9, β 74.6, γ 88.0
Er 0.254 0.372 0.556
Er 0.692 0.819 0.165
Er 0.334 0.863 0.628
Al 0.698 0.485 0.868
Al 0.967 0.107 0.361
Al 0.202 0.131 0.953
Al 0.104 0.467 0.131
O 0.353 0.362 0.969
O 0.111 0.342 0.329
O 0.942 0.079 0.154
O 0.790 0.543 0.060
F 0.309 0.961 0.346
F 0.182 0.693 0.166
F 0.452 0.634 0.419
F 0.049 0.910 0.893
F 0.010 0.090 0.586
F 0.688 0.444 0.649
F 0.413 0.129 0.730
F 0.555 0.715 0.812
F 0.080 0.606 0.716
F 0.783 0.874 0.451
F 0.496 0.999 0.003
F 0.598 0.199 0.428
F 0.942 0.277 0.845
Er has 7 or 8 O/F at 2.09–2.48 Å (uncounted ones from 2.56); Al has 4 or 6 O/F at 1.74–2.04 Å.
By those neighbours, the Er polyhedra share corners and edges with one another and form sheets; the Al polyhedra share corners with one another and form chains. All the bonds between cations and anions together form a three-dimensional network.

A calculation below may use another cell or other axes, or relax the structure again.

## Magnetism of Er3Al4O4F13, polymorph S3

These runs look for the magnetic ground state. They fix a Hubbard U, try several fillings of the open shells, and go on to compare spin orders where there are any to compare.

Starting structure, polymorph S3, as r²SCAN+rVV10 relaxed it
atoms  volume (Å³ an atom)
24     11.001

Our DFT code, linear response in r²SCAN+U, polymorph S3, in a first state, with U in = Er 4.0 eV, cell repeated 2×1×1
Crystal: 48 atoms, lattice volume = 528.063 Å³
Er (atom 21 and its equivalents): n₀ = 10.9933, χ₀ = -0.0094 eV⁻¹, χ = -0.0093 eV⁻¹, U = 2.100 eV
Er (atom 22 and its equivalents): n₀ = 10.9917, χ₀ = -0.0100 eV⁻¹, χ = -0.0098 eV⁻¹, U = 1.815 eV
Er (atom 23 and its equivalents): n₀ = 10.9907, χ₀ = -0.0091 eV⁻¹, χ = -0.0089 eV⁻¹, U = 2.786 eV

Mean energy of the shell's filled levels (eV), polymorph S3, and the U at which r²SCAN+U meets HSE06: U in + (HSE06 − at U in) / (at U in + 1 − at U in)
element  measured from                      HSE06  at U in  at U in + 1  U (eV)
Er       the mean of the filled F p levels  0.304  -0.312   -0.857       2.87

Our DFT code, linear response in r²SCAN+U, polymorph S3, in the lowest state of the search below, with U in = Er 2.87 eV, cell repeated 2×1×1
Crystal: 48 atoms, lattice volume = 528.063 Å³
Er (atom 21 and its equivalents): n₀ = 10.9966, χ₀ = -0.0112 eV⁻¹, χ = -0.0111 eV⁻¹, U = 1.177 eV
Er (atom 22 and its equivalents): n₀ = 10.9954, χ₀ = -0.0121 eV⁻¹, χ = -0.0119 eV⁻¹, U = 0.974 eV
Er (atom 23 and its equivalents): n₀ = 10.9938, χ₀ = -0.0108 eV⁻¹, χ = -0.0106 eV⁻¹, U = 1.577 eV

Mean energy of the shell's filled levels (eV), polymorph S3, and the U at which r²SCAN+U meets HSE06: U in + (HSE06 − at U in) / (at U in + 1 − at U in)
element  measured from                      HSE06  at U in  at U in + 1  U (eV)
Er       the mean of the filled F p levels  0.304  0.313    -0.241       2.89

U by element, polymorph S3. The U used comes from the state before the last search, as the mean over that element's sites, and the last column is how far it moves when recalculated in that search's lowest state
element  U used (eV)  from              change (eV)
Er       2.87         matched to HSE06  0.02

Occupation-matrix control in r²SCAN+U, polymorph S3, Er with 11 electrons: 63 of 63 starts converged, and the lowest 62 end within 1 meV an ion of each other.

above lowest (eV an ion)  gap (eV)  moments (μB)
0.0000                    3.67      Er |m| 2.95 to 2.96

The routes to the ground state at that U, polymorph S3. Each is named for its start, which the run is free to leave. The fillings tried have the nominal charge's count of electrons, or one within an electron of it. Where none of them beat the state that the search began with, an element's lowest filling is that state's
route                          E (eV)         gap (eV)  moments (μB)
lowest of all                  -51306.46355   3.669     Er +2.96,+2.95,+2.96
each element's lowest filling  -51306.46355   3.671     Er +2.96,+2.95,+2.96
Our code's search              -51306.46355   3.668     Er +2.96,+2.95,+2.96
U-ramping                      not converged            none

The state that goes on, after relaxation of the cell and atoms in r²SCAN+U+D4, polymorph S3
state      atoms  volume (Å³ an atom)  space group  E (eV)        gap (eV)  moments (μB)
filling 1  24     11.188               P1           -51308.00919  3.474     Er +2.97,+2.96,+2.97

The primitive cell to which the supercells and wavevectors below refer, and its spins, polymorph S3
a =   4.7297  -0.0029  -0.0071  (Å; length 4.730)
b =   0.2466   7.2685  -0.0089  (Å; length 7.273)
c =   2.1617   1.0854   7.8059  (Å; length 8.172)
element  fractional position   moment (μB)
Er       0.2499 0.3733 0.5563  +2.96
Er       0.6954 0.8189 0.1631  +2.96
Er       0.3371 0.8644 0.6258  +2.97

Collinear spin orders in r²SCAN+U, polymorph S3, with the occupation matrices held (which in tests changed such energies by up to about a third): the lowest 14 of 38, each against parallel spins in its own supercell (rows of the matrix on the primitive cell)
supercell    spins         above parallel (meV a primitive cell)  gap (eV)
101/011/002  uddduu        -0.009                                 3.48
100/020/001  uddduu        -0.008                                 3.47
100/010/001  udd           -0.001                                 3.48
100/010/002  ududud        -0.001                                 3.48
101/010/002  uuuddd        0.000                                  3.48
101/010/002  uddduu        0.003                                  3.48
110/020/001  uddduu        0.004                                  3.48
100/020/001  uuuddd        0.005                                  3.47
103/012/004  ududuudududd  0.006                                  3.48
200/010/001  ududud        0.009                                  3.48
101/010/004  ududuuudddud  0.009                                  3.48
100/011/002  ududud        0.010                                  3.48
100/011/002  uddduu        0.010                                  3.48
101/011/002  uuuddd        0.011                                  3.48

The order that is called the lowest from here on, polymorph S3
uuu in 100/010/001
It lies 0.009 meV a primitive cell above uddduu in 101/011/002, and is taken because a near-tie goes to the earlier supercell in a fixed list, and to parallel spins.

Heisenberg fit, E = −Σ J s·s′ over pairs of unit spins within 7.0 Å, polymorph S3: 38 orders, rms energy 0.022 meV, rms miss of an order that is left out 0.001 meV
pair   distance (Å)  pairs a cell  J (meV)  error (meV)
Er–Er  3.69–3.69     1             0.004    0.000
Er–Er  3.75–3.75     1             0.003    0.000
Er–Er  3.77–3.77     1             0.009    0.000
Er–Er  4.39–4.39     1             -0.007   0.000
Er–Er  4.61–4.61     1             0.007    0.000
Er–Er  4.73–4.73     3             0.000    0.000
Er–Er  5.07–5.07     1             0.002    0.000
Er–Er  5.35–5.35     1             -0.000   0.000
Er–Er  5.47–5.48     2             -0.000   0.000
Er–Er  5.53–5.53     1             0.000    0.000
Er–Er  5.64–5.64     1             0.000    0.000
Er–Er  6.00–6.00     1             -0.000   0.000
Er–Er  6.25–6.25     1             -0.000   0.000
Er–Er  6.34–6.34     1             -0.000   0.000
Er–Er  6.50–6.50     1             -0.001   0.000
Er–Er  6.55–6.57     2             0.000    0.000
Er–Er  6.68–6.68     1             -0.000   0.000

Our DFT code, HSE06, polymorph S3, the lowest order, run in supercell 100/010/001
Crystal: 24 atoms, lattice volume = 268.508 Å³
Magnetization: 9.0000 μB (101.0000 up, 92.0000 down)
Absolute magnetization: 9.0436 μB (∫|ρ↑−ρ↓|, with the PAW one-centre terms)
E sigma→0 (E₀):  -51230.048028 eV

Our DFT code, HSE06, polymorph S3, a rival (udd in 100/010/001), run in supercell 100/010/001
Crystal: 24 atoms, lattice volume = 268.508 Å³
Magnetization: -3.0000 μB (95.0000 up, 98.0000 down)
Absolute magnetization: 9.0426 μB (∫|ρ↑−ρ↓|, with the PAW one-centre terms)
E sigma→0 (E₀):  -51230.048022 eV

That rival above the lowest order, polymorph S3. It is the closest among the orders that fit one supercell with the lowest, kept their moments before the hybrid and differ from it in the fitted pairs' alignments. The hybrid's difference is rounded to a hundredth of a meV
functional  meV a primitive cell
r²SCAN+U    -0.001
HSE06       0.010
other orders that lie below that rival in r²SCAN+U and weren't run in HSE06: 2, the nearest within 0.008 meV of the lowest

No Monte Carlo for polymorph S3, as the fit doesn't determine the couplings: the orders' rms energy is under a tenth of a meV
range of the orders' energies, a spin, over k_B (K): 0.231

The lowest order after its own relaxation in r²SCAN+U+D4, polymorph S3
state         atoms  volume (Å³ an atom)  space group  E (eV)        gap (eV)  moments (μB)
lowest order  24     11.188               P1           -51308.00919  3.474     Er +2.97,+2.96,+2.97



Our DFT code, the run with spin–orbit coupling, polymorph S3. Fully relativistic potentials give this energy a zero of its own.
r²SCAN+U gives a shell that isn't half full too little orbital moment, in an f shell by several times, so its orbital and total moments here are unreliable
Magnetization: |M| = 8.8536 μB,  M = (+8.8536, +0.0001, -0.0000) μB
E sigma→0 (E₀):  -51239.299818 eV
--- Hubbard shell moments (per corrected site; Tr N in electrons; μ in μ_B) ---
  shell 0 (Er): Tr N=10.9961  μ_S=(+2.9025, -0.0000, -0.0001)  μ_L=(+0.9659, +0.0008, -0.0012)  μ=(+3.8684, +0.0007, -0.0012)
  shell 1 (Er): Tr N=10.9952  μ_S=(+2.9027, -0.0000, +0.0001)  μ_L=(+0.9704, -0.0018, +0.0019)  μ=(+3.8731, -0.0019, +0.0020)
  shell 2 (Er): Tr N=10.9937  μ_S=(+2.9035, -0.0000, -0.0000)  μ_L=(+0.9678, -0.0003, -0.0011)  μ=(+3.8712, -0.0003, -0.0011)

Our DFT code, high-frequency dielectric tensor by linear response in HSE06, polymorph S3, and the hybrid's share of exact exchange
  2.410    0.018    0.013
  0.017    2.538    0.014
  0.012    0.013    2.476
3 / trace = 3 / 7.424 = 0.404

On the structure relaxed in r2SCAN+EpsX+D4, polymorph S3 (24 atoms, P1, 10.92 Å³ an atom). The gaps are between the points of a coarse k-mesh, and so are upper limits
method and order              E (eV)        gap (eV)  net moment (μB)  moments (μB)
r2SCAN+EpsX+D4, lowest order  -51279.23812  10.048    9.0              Er +2.98,+2.97,+2.98
HSE06+D4, lowest order        -51233.26941  5.36      9.0              Er +2.96,+2.96,+2.97

The lowest order's own cell after that relaxation, and its moments over 0.3 μB, polymorph S3
a =   4.6770  -0.0101  -0.0044  (Å; length 4.677)
b =   0.2327   7.2234  -0.0048  (Å; length 7.227)
c =   2.1404   1.0796   7.7544  (Å; length 8.116)
element  fractional position   moment (μB)
Er       0.2494 0.3731 0.5571  +2.98
Er       0.6932 0.8185 0.1625  +2.97
Er       0.3383 0.8653 0.6259  +2.98

### Limits

An order is the lowest only among the collinear ones that were tried, and on the one state of the open shells that they started from. Any temperature is for classical spins with fitted couplings. For an open f shell that isn't half filled, those leave out the shell's large anisotropy, and the temperature is no prediction.

## Charges and bonding of Er3Al4O4F13 in polymorph S3

It is one ordered structure, in space group P1.

Bader's analysis divides space at the surfaces across which the electron density has no gradient, so that each nucleus has a basin. The basins were found in the density of all electrons, rebuilt from the projector-augmented waves, with the weights of Yu and Trinkle in critic2. The smooth valence density was then added up in them, since a grid can't resolve the cusps at the nuclei.

The cell has 24 atoms, and these vectors in Å, which fix the axes x, y and z and all fractional coordinates: a₁ = (4.7039, 0.0003, -0.0023); a₂ = (0.2501, 7.2195, -0.0089); a₃ = (2.1585, 1.0791, 7.7723). The 4f electrons of Er are kept in the core, so their levels, moments and transitions are left out. The density is that of r²SCAN+rVV10 in VASP at 600 eV, on a 5×3×3 mesh of k-points, and is tabulated on a grid of 80×128×144 points.

```
       N       E                     dE             d eps       ncg     rms          rms(c)
DAV:   1    -0.283039613916E+03   -0.28304E+03   -0.48665E+00  8576   0.198E+01    0.365E+00
DAV:   2    -0.282973627021E+03    0.65987E-01   -0.51427E-01  8656   0.650E+00    0.258E+00
DAV:   3    -0.282969689424E+03    0.39376E-02   -0.18098E-01  8936   0.302E+00    0.158E+00
DAV:   4    -0.282966798679E+03    0.28907E-02   -0.52771E-02  8648   0.200E+00    0.725E-01
DAV:   5    -0.282965492855E+03    0.13058E-02   -0.55071E-03  8776   0.556E-01    0.234E-01
DAV:   6    -0.282965400616E+03    0.92239E-04   -0.19342E-03  8640   0.350E-01    0.111E-01
DAV:   7    -0.282965399560E+03    0.10563E-05   -0.24646E-04  8632   0.120E-01    0.394E-02
DAV:   8    -0.282965395845E+03    0.37142E-05   -0.92522E-06  4232   0.515E-02
   1 F= -.28296540E+03 E0= -.28296540E+03  d E =-.296830E-18
```

This is critic2's table, with the atoms in order of atomic number. Volumes are in bohr³, each of 0.14818 Å³. The last column has the valence electrons in each basin, and the columns cp, ncp and mult, which label the sites, aren't used. Nor are Pop and Lap, the sums of the whole density and its Laplacian, which the cusps spoil.

```
* Integrated atomic properties
# Integrable properties 1 to 4
# Id   cp   ncp   Name  Z   mult     Volume            Pop             Lap          electrons
  1    1    1      O    8   --   9.89029594E+01  9.66828754E+00  4.59300275E-01  7.64521186E+00
  2    2    2      O    8   --   1.03739974E+02  9.59909454E+00 -1.49922681E+00  7.54972161E+00
  3    3    3      O    8   --   9.39675013E+01  9.59517607E+00 -8.33644514E-01  7.55269655E+00
  4    4    4      O    8   --   1.06366664E+02  9.59272956E+00  5.83340982E-01  7.57196692E+00
  5    5    5      F    9   --   7.47778833E+01  9.85382853E+00 -3.62317877E-01  7.82089224E+00
  6    6    6      F    9   --   8.80653196E+01  9.84515272E+00  3.88003485E-01  7.85011580E+00
  7    7    7      F    9   --   8.61828201E+01  9.79430507E+00 -1.77509831E-01  7.77164497E+00
  8    8    8      F    9   --   7.93982621E+01  9.81602179E+00 -1.07539081E-01  7.81782384E+00
  9    9    9      F    9   --   7.58224036E+01  9.81028562E+00  7.29806833E-01  7.81018423E+00
  10   10   10     F    9   --   8.48171217E+01  9.87059715E+00  2.01891608E+00  7.84336573E+00
  11   11   11     F    9   --   7.18733866E+01  9.83636161E+00  1.31103445E-01  7.80576371E+00
  12   12   12     F    9   --   8.63336212E+01  9.82012556E+00  4.60974362E-01  7.82444206E+00
  13   13   13     F    9   --   7.89390942E+01  9.79337208E+00 -1.26276459E-01  7.79976754E+00
  14   14   14     F    9   --   8.31998412E+01  9.84275979E+00  2.85031942E+00  7.81907880E+00
  15   15   15     F    9   --   8.02825912E+01  9.81490864E+00 -4.17306609E-01  7.80383057E+00
  16   16   16     F    9   --   7.87616856E+01  9.82380118E+00  8.16866741E-02  7.81980804E+00
  17   17   17     F    9   --   7.54055231E+01  9.84823293E+00  2.72864399E-02  7.86648309E+00
  18   18   18     Al   13  --   2.19902005E+01  1.07378963E+01 -2.65452068E+00  4.50946322E-01
  19   19   19     Al   13  --   2.10669665E+01  1.03782131E+01 -1.01043288E-01  4.61475920E-01
  20   20   20     Al   13  --   2.11471273E+01  1.04509615E+01 -1.54459384E-01  4.53291235E-01
  21   21   21     Al   13  --   2.50070459E+01  1.04778444E+01  6.45287302E-02  5.11179639E-01
  22   22   22     Er   68  --   8.12882358E+01  6.36712100E+01  9.09694091E-01  6.72996105E+00
  23   23   23     Er   68  --   8.23635539E+01  6.39316738E+01 -2.58848106E+00  6.73274389E+00
  24   24   24     Er   68  --   8.20707269E+01  6.25789132E+01  3.17364779E-01  6.68760470E+00
------------------------------------------------------------------------------------------------
  Sum                            1.78177051E+03  3.98451753E+02 -2.71460632E-12  1.54000000E+02
```

critic2 took 4.3 s, reading the grids included, with 16 threads (Intel(R) Xeon(R) Processor @ 2.80GHz).

The basins hold 154.000 of the cell's 154 valence electrons, and fill 264.03 of its 264.03 Å³. An atom's charge is the valence count that the calculation gives it, less the electrons N in its basin. Its radius is that of a sphere of the basin's volume.

| Site | Atoms | Fractional position | Valence | N | Charge (e) | Volume (Å³) | Radius (Å) |
| --- | --- | --- | --- | --- | --- | --- | --- |
| Er1 | 1 | 0.254 0.372 0.556 | 9 | 6.730 | +2.270 | 12.05 | 1.42 |
| Er2 | 1 | 0.692 0.819 0.165 | 9 | 6.733 | +2.267 | 12.21 | 1.43 |
| Er3 | 1 | 0.334 0.863 0.628 | 9 | 6.688 | +2.312 | 12.16 | 1.43 |
| Al1 | 1 | 0.698 0.485 0.868 | 3 | 0.451 | +2.549 | 3.26 | 0.92 |
| Al2 | 1 | 0.967 0.107 0.361 | 3 | 0.462 | +2.538 | 3.12 | 0.91 |
| Al3 | 1 | 0.202 0.131 0.953 | 3 | 0.453 | +2.547 | 3.13 | 0.91 |
| Al4 | 1 | 0.104 0.467 0.131 | 3 | 0.511 | +2.489 | 3.71 | 0.96 |
| O1 | 1 | 0.353 0.362 0.969 | 6 | 7.645 | -1.645 | 14.66 | 1.52 |
| O2 | 1 | 0.111 0.342 0.329 | 6 | 7.550 | -1.550 | 15.37 | 1.54 |
| O3 | 1 | 0.942 0.079 0.154 | 6 | 7.553 | -1.553 | 13.92 | 1.49 |
| O4 | 1 | 0.790 0.543 0.060 | 6 | 7.572 | -1.572 | 15.76 | 1.56 |
| F1 | 1 | 0.309 0.961 0.346 | 7 | 7.821 | -0.821 | 11.08 | 1.38 |
| F2 | 1 | 0.182 0.693 0.166 | 7 | 7.850 | -0.850 | 13.05 | 1.46 |
| F3 | 1 | 0.452 0.634 0.419 | 7 | 7.772 | -0.772 | 12.77 | 1.45 |
| F4 | 1 | 0.049 0.910 0.893 | 7 | 7.818 | -0.818 | 11.77 | 1.41 |
| F5 | 1 | 0.010 0.090 0.586 | 7 | 7.810 | -0.810 | 11.24 | 1.39 |
| F6 | 1 | 0.688 0.444 0.649 | 7 | 7.843 | -0.843 | 12.57 | 1.44 |
| F7 | 1 | 0.413 0.129 0.730 | 7 | 7.806 | -0.806 | 10.65 | 1.36 |
| F8 | 1 | 0.555 0.715 0.812 | 7 | 7.824 | -0.824 | 12.79 | 1.45 |
| F9 | 1 | 0.080 0.606 0.716 | 7 | 7.800 | -0.800 | 11.70 | 1.41 |
| F10 | 1 | 0.783 0.874 0.451 | 7 | 7.819 | -0.819 | 12.33 | 1.43 |
| F11 | 1 | 0.496 0.999 0.003 | 7 | 7.804 | -0.804 | 11.90 | 1.42 |
| F12 | 1 | 0.598 0.199 0.428 | 7 | 7.820 | -0.820 | 11.67 | 1.41 |
| F13 | 1 | 0.942 0.277 0.845 | 7 | 7.867 | -0.867 | 11.17 | 1.39 |

For an error bar the charges were found again in r²SCAN with lighter settings: 500 eV, a 2×2×2 mesh, a grid of 72×100×120 points and no rVV10.

```
* Integrated atomic properties
# Integrable properties 1 to 4
# Id   cp   ncp   Name  Z   mult     Volume            Pop             Lap          electrons
  1    1    1      O    8   --   9.89596476E+01  9.65576593E+00  3.28729525E-03  7.64471726E+00
  2    2    2      O    8   --   1.03495844E+02  9.58508348E+00  3.98228825E+00  7.54860653E+00
  3    3    3      O    8   --   9.38138474E+01  9.59436635E+00 -6.10464019E-01  7.55211859E+00
  4    4    4      O    8   --   1.06482347E+02  9.61564895E+00  2.04579312E+00  7.57252347E+00
  5    5    5      F    9   --   7.49718532E+01  9.84000462E+00 -3.91132881E-01  7.82280330E+00
  6    6    6      F    9   --   8.78950085E+01  9.93710907E+00 -1.15652593E+00  7.84914256E+00
  7    7    7      F    9   --   8.59401965E+01  9.72499171E+00  2.96678197E-01  7.77077764E+00
  8    8    8      F    9   --   7.93423095E+01  9.85348470E+00 -1.84759668E-01  7.81815178E+00
  9    9    9      F    9   --   7.59264404E+01  9.88905218E+00  2.31856787E-01  7.81150490E+00
  10   10   10     F    9   --   8.49462355E+01  9.79762964E+00  6.20408544E-01  7.84439847E+00
  11   11   11     F    9   --   7.17618154E+01  9.81422309E+00 -5.13001160E-02  7.80615750E+00
  12   12   12     F    9   --   8.62379677E+01  9.78020093E+00  2.88449591E-01  7.82367637E+00
  13   13   13     F    9   --   7.89255894E+01  9.78625139E+00  1.27665690E-01  7.80029377E+00
  14   14   14     F    9   --   8.32697064E+01  9.78778342E+00  8.59690118E+00  7.81944960E+00
  15   15   15     F    9   --   8.03501026E+01  9.83858207E+00  1.46948030E-02  7.80396364E+00
  16   16   16     F    9   --   7.89973019E+01  9.86083053E+00 -3.17199773E-01  7.82144975E+00
  17   17   17     F    9   --   7.52500021E+01  9.87376719E+00 -3.45654230E-01  7.86560996E+00
  18   18   18     Al   13  --   2.21234078E+01  1.01915819E+01 -2.84852098E-01  4.52596861E-01
  19   19   19     Al   13  --   2.10719103E+01  1.02876649E+01  2.11055134E-01  4.61334666E-01
  20   20   20     Al   13  --   2.12059377E+01  1.03417441E+01  2.36616915E-02  4.54255722E-01
  21   21   21     Al   13  --   2.50890052E+01  1.02657913E+01 -2.95991713E-01  5.13612553E-01
  22   22   22     Er   68  --   8.13066087E+01  6.45367989E+01 -4.43025077E+00  6.72753240E+00
  23   23   23     Er   68  --   8.25736401E+01  6.79984036E+01 -8.87968650E+00  6.73202735E+00
  24   24   24     Er   68  --   8.18337843E+01  6.31408853E+01  5.05077405E-01  6.68329529E+00
------------------------------------------------------------------------------------------------
  Sum                            1.78177051E+03  4.02997645E+02  4.37094805E-13  1.54000000E+02
```

critic2 took 3.7 s, reading the grids included, with 16 threads (Intel(R) Xeon(R) Processor @ 2.80GHz).

Then they were found with those settings in the hybrid HSE06.

```
       N       E                     dE             d eps       ncg     rms          rms(c)
DAV:   1    -0.192695598614E+03   -0.19270E+03   -0.19566E+00  2344   0.913E+00    0.608E+00
DAV:   2    -0.192725567658E+03   -0.29969E-01   -0.27687E-01  2806   0.488E+00    0.876E+00
DAV:   3    -0.192723330027E+03    0.22376E-02   -0.33267E-02  2790   0.138E+00    0.800E+00
DAV:   4    -0.192720876696E+03    0.24533E-02   -0.47896E-03  1790   0.678E-01    0.640E+00
DAV:   5    -0.192719579570E+03    0.12971E-02   -0.27903E-03  1662   0.454E-01    0.496E+00
DAV:   6    -0.192718901627E+03    0.67794E-03   -0.99920E-04  1198   0.425E-01    0.376E+00
DAV:   7    -0.192718617973E+03    0.28365E-03   -0.13718E-03  1156   0.355E-01    0.287E+00
DAV:   8    -0.192718484337E+03    0.13364E-03   -0.65953E-04  1028   0.365E-01    0.218E+00
DAV:   9    -0.192718436981E+03    0.47356E-04   -0.60634E-04   996   0.302E-01    0.165E+00
DAV:  10    -0.192718434730E+03    0.22510E-05   -0.48960E-04   868   0.315E-01    0.125E+00
DAV:  11    -0.192718450130E+03   -0.15400E-04   -0.41512E-04   834   0.276E-01    0.954E-01
DAV:  12    -0.192718475039E+03   -0.24908E-04   -0.36153E-04   814   0.275E-01    0.727E-01
DAV:  13    -0.192718500798E+03   -0.25759E-04   -0.30871E-04   810   0.250E-01    0.557E-01
DAV:  14    -0.192718526407E+03   -0.25609E-04   -0.27103E-04   790   0.237E-01
   1 F= -.19271853E+03 E0= -.19271853E+03  d E =-.353708E-22
```

```
* Integrated atomic properties
# Integrable properties 1 to 4
# Id   cp   ncp   Name  Z   mult     Volume            Pop             Lap          electrons
  1    1    1      O    8   --   9.88108820E+01  9.64799002E+00 -1.52027617E-02  7.63696429E+00
  2    2    2      O    8   --   1.03414613E+02  9.58348218E+00  3.96069973E+00  7.54715684E+00
  3    3    3      O    8   --   9.37904699E+01  9.59253752E+00 -5.96665888E-01  7.55026899E+00
  4    4    4      O    8   --   1.06433930E+02  9.61335532E+00  1.99006677E+00  7.57031597E+00
  5    5    5      F    9   --   7.49424334E+01  9.84325126E+00 -3.62848187E-01  7.82605848E+00
  6    6    6      F    9   --   8.79047911E+01  9.93884796E+00 -1.13744712E+00  7.85096580E+00
  7    7    7      F    9   --   8.60268510E+01  9.73245113E+00  3.16967979E-01  7.77828521E+00
  8    8    8      F    9   --   7.93539452E+01  9.85741844E+00 -3.54826895E-01  7.82202179E+00
  9    9    9      F    9   --   7.59699481E+01  9.89270268E+00  2.47425945E-01  7.81516109E+00
  10   10   10     F    9   --   8.49848615E+01  9.80054905E+00  5.83346017E-01  7.84732040E+00
  11   11   11     F    9   --   7.17817315E+01  9.81757264E+00 -3.64682488E-02  7.80943228E+00
  12   12   12     F    9   --   8.62970014E+01  9.78312677E+00  6.98949682E-01  7.82660969E+00
  13   13   13     F    9   --   7.89523688E+01  9.79097056E+00  1.21810604E-01  7.80500227E+00
  14   14   14     F    9   --   8.33849196E+01  9.79194363E+00  8.52034449E+00  7.82367501E+00
  15   15   15     F    9   --   8.03429511E+01  9.84117474E+00 -2.90431634E-01  7.80655226E+00
  16   16   16     F    9   --   7.90259822E+01  9.86388309E+00 -3.13146330E-01  7.82458331E+00
  17   17   17     F    9   --   7.52349968E+01  9.87420144E+00 -3.46385167E-01  7.86596876E+00
  18   18   18     Al   13  --   2.22131045E+01  1.02007090E+01 -2.94017055E-01  4.61350570E-01
  19   19   19     Al   13  --   2.11460187E+01  1.02966995E+01  2.08038931E-01  4.70024049E-01
  20   20   20     Al   13  --   2.12815617E+01  1.03506454E+01  1.35759840E-02  4.62759825E-01
  21   21   21     Al   13  --   2.52023114E+01  1.02746688E+01 -3.02892357E-01  5.22174475E-01
  22   22   22     Er   68  --   8.11519308E+01  6.45146431E+01 -4.33791906E+00  6.70584404E+00
  23   23   23     Er   68  --   8.24429984E+01  6.79769004E+01 -8.72379669E+00  6.71095393E+00
  24   24   24     Er   68  --   8.16799064E+01  6.31176011E+01  4.50821267E-01  6.66055066E+00
------------------------------------------------------------------------------------------------
  Sum                            1.78177051E+03  4.02997326E+02  2.09359197E-11  1.54000000E+02
```

The error bar is the root of the sum of the squares of the two changes in each element's mean. It covers the settings and the choice between these two functionals, and not the choice of how to divide space.

| Element | First run (e) | Lighter settings (e) | HSE06 (e) | ± |
| --- | --- | --- | --- | --- |
| Er | +2.283 | +2.286 | +2.308 | 0.022 |
| Al | +2.531 | +2.530 | +2.521 | 0.009 |
| O | -1.580 | -1.579 | -1.576 | 0.003 |
| F | -0.819 | -0.820 | -0.823 | 0.003 |

Hirshfeld's rule divides space otherwise. It shares the density at each point among the atoms in proportion to their free, neutral densities, and usually gives smaller charges. Here it was applied to the smooth valence density of the first run.

```
* Integrated atomic properties
# Integrable properties 1 to 4
# Id   cp   ncp   Name  Z   mult     Volume            Pop             Lap          electrons
  1    1    1      O    8   --   5.19141465E+01  8.33919885E+00 -3.06714854E+00  6.29599841E+00
  2    2    2      O    8   --   5.50557581E+01  8.41887368E+00 -2.73800328E+00  6.34714568E+00
  3    3    3      O    8   --   5.29273531E+01  8.41927628E+00 -2.74745339E+00  6.35485113E+00
  4    4    4      O    8   --   5.59892375E+01  8.39344820E+00 -2.80802997E+00  6.35453438E+00
  5    5    5      F    9   --   5.08203367E+01  9.21299302E+00 -2.61355823E+00  7.17072164E+00
  6    6    6      F    9   --   5.53950264E+01  9.15393522E+00 -2.66387674E+00  7.15022101E+00
  7    7    7      F    9   --   5.68056360E+01  9.26352844E+00 -2.22894743E+00  7.23176474E+00
  8    8    8      F    9   --   5.40982566E+01  9.19684373E+00 -2.51304665E+00  7.19095756E+00
  9    9    9      F    9   --   5.20076205E+01  9.17432437E+00 -2.56743288E+00  7.16438323E+00
  10   10   10     F    9   --   5.58230270E+01  9.23275759E+00 -2.52273221E+00  7.19966704E+00
  11   11   11     F    9   --   5.04764671E+01  9.20664645E+00 -2.54713373E+00  7.16499685E+00
  12   12   12     F    9   --   5.61246894E+01  9.18224573E+00 -2.51951070E+00  7.17630466E+00
  13   13   13     F    9   --   5.25528618E+01  9.17922985E+00 -2.53997369E+00  7.17530867E+00
  14   14   14     F    9   --   5.45200155E+01  9.20476132E+00 -2.57155189E+00  7.17256097E+00
  15   15   15     F    9   --   5.41013959E+01  9.19044747E+00 -2.48608608E+00  7.16463378E+00
  16   16   16     F    9   --   5.23192377E+01  9.18238884E+00 -2.59574618E+00  7.16670012E+00
  17   17   17     F    9   --   4.96964776E+01  9.09936423E+00 -2.95453896E+00  7.10799394E+00
  18   18   18     Al   13  --   9.91917692E+01  1.28841875E+01  6.81583710E+00  2.62273467E+00
  19   19   19     Al   13  --   9.38617046E+01  1.25637372E+01  6.88270126E+00  2.67341822E+00
  20   20   20     Al   13  --   9.41811180E+01  1.26177999E+01  6.94021412E+00  2.64811033E+00
  21   21   21     Al   13  --   1.11627520E+02  1.25279347E+01  5.30086257E+00  2.58922197E+00
  22   22   22     Er   68  --   1.56510050E+02  6.52159317E+01  6.20431159E+00  8.30999035E+00
  23   23   23     Er   68  --   1.57639491E+02  6.54631494E+01  5.95747705E+00  8.29872677E+00
  24   24   24     Er   68  --   1.58131313E+02  6.41287489E+01  6.58336684E+00  8.26905419E+00
------------------------------------------------------------------------------------------------
  Sum                            1.78177051E+03  3.98451753E+02  1.74793513E-10  1.54000000E+02
```

critic2 took 14.6 s, reading the grids included, with 16 threads (Intel(R) Xeon(R) Processor @ 2.80GHz).

| Element | Valence | Mean N | Hirshfeld charge (e) | Bader charge (e) |
| --- | --- | --- | --- | --- |
| Er | 9 | 8.293 | +0.707 | +2.283 |
| Al | 3 | 2.633 | +0.367 | +2.531 |
| O | 6 | 6.338 | -0.338 | -1.580 |
| F | 7 | 7.172 | -0.172 | -0.819 |

The nominal charges are oxidation states that were assumed with the composition, and not calculated, so they need not be this structure's. Against them the mean Bader charges are Er +2.28 for +3 (76%), Al +2.53 for +3 (84%), O -1.58 for -2 (79%) and F -0.82 for -1 (82%).

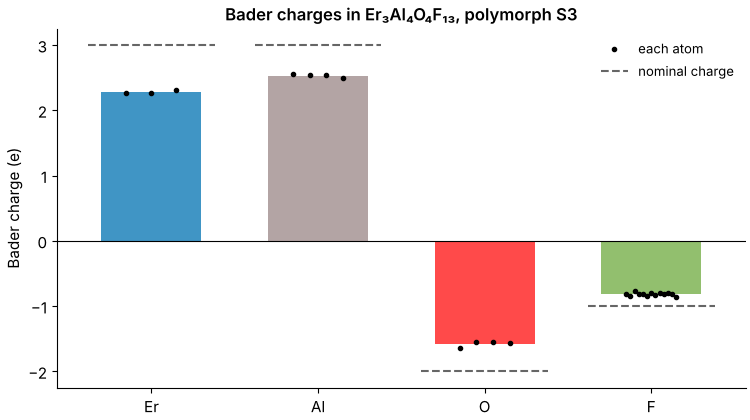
The Bader charge of each atom (dots) and each element's mean (bars), with the assumed nominal charges (dashed).

Neighbours are pairs with no third atom in the sphere that they span, and within 1.2 times either atom's nearest distance, with each distance scaled by the two covalent radii. A contact with under a fifth of the density of the densest one between the same elements is left out, as is one whose line dips twice. Along each pair's straight line the density of all electrons was interpolated, and its least value found. That lies close to the bond critical point of an unbent bond. It is low where closed shells touch, and higher where electrons are shared. Its place divides the distance into two radii.

| Pair | Distance (Å) | In the cell | Least density (e/Å³) | First radius (Å) | Second radius (Å) |
| --- | --- | --- | --- | --- | --- |
| Al4–O2 | 1.741 | 1 | 0.705 | 0.75 | 0.99 |
| Al4–O1 | 1.756 | 1 | 0.685 | 0.76 | 1.00 |
| Al2–O3 | 1.761 | 1 | 0.674 | 0.74 | 1.02 |
| Al3–O3 | 1.765 | 1 | 0.668 | 0.74 | 1.02 |
| Al4–O4 | 1.770 | 1 | 0.660 | 0.74 | 1.03 |
| Al2–O2 | 1.805 | 1 | 0.603 | 0.76 | 1.05 |
| Al1–O1 | 1.810 | 1 | 0.585 | 0.76 | 1.05 |
| Al1–O4 | 1.828 | 1 | 0.567 | 0.77 | 1.06 |
| Al3–O1 | 1.874 | 1 | 0.496 | 0.79 | 1.09 |
| Er1–O2 | 2.170 | 1 | 0.578 | 1.15 | 1.02 |
| Er2–O3 | 2.226 | 1 | 0.516 | 1.16 | 1.07 |
| Er2–O4 | 2.263 | 1 | 0.472 | 1.18 | 1.09 |
| Al3–F11 | 1.758 | 1 | 0.564 | 0.76 | 1.00 |
| Al4–F2 | 1.760 | 1 | 0.574 | 0.76 | 1.00 |
| Al2–F12 | 1.806 | 1 | 0.489 | 0.78 | 1.03 |
| Al1–F8 | 1.815 | 1 | 0.485 | 0.78 | 1.03 |
| Al3–F7 | 1.825 | 1 | 0.473 | 0.78 | 1.04 |
| Al1–F13 | 1.859 | 1 | 0.420 | 0.80 | 1.06 |
| Al1–F6 | 1.865 | 1 | 0.435 | 0.78 | 1.08 |
| Al2–F1 | 1.879 | 1 | 0.401 | 0.79 | 1.09 |
| Al2–F5 | 1.879 | 1 | 0.405 | 0.79 | 1.09 |
| Al2–F10 | 1.887 | 1 | 0.395 | 0.79 | 1.09 |
| Al3–F13 | 1.899 | 1 | 0.369 | 0.80 | 1.10 |
| Al3–F4 | 1.941 | 1 | 0.346 | 0.82 | 1.13 |
| Al1–F9 | 2.038 | 1 | 0.253 | 0.86 | 1.18 |
| Er2–F11 | 2.088 | 1 | 0.604 | 1.13 | 0.96 |
| Er1–F12 | 2.149 | 1 | 0.519 | 1.14 | 1.01 |
| Er1–F3 | 2.160 | 1 | 0.515 | 1.14 | 1.02 |
| Er3–F9 | 2.172 | 1 | 0.492 | 1.15 | 1.02 |
| Er3–F8 | 2.182 | 1 | 0.484 | 1.16 | 1.03 |
| Er3–F10 | 2.215 | 1 | 0.451 | 1.17 | 1.04 |
| Er3–F5 | 2.253 | 1 | 0.408 | 1.19 | 1.06 |
| Er1–F9 | 2.274 | 1 | 0.383 | 1.21 | 1.07 |
| Er3–F7 | 2.276 | 1 | 0.384 | 1.21 | 1.07 |
| Er3–F4 | 2.285 | 1 | 0.376 | 1.21 | 1.07 |
| Er2–F1 | 2.316 | 1 | 0.334 | 1.23 | 1.09 |
| Er1–F5 | 2.328 | 1 | 0.332 | 1.23 | 1.09 |
| Er1–F7 | 2.328 | 1 | 0.330 | 1.23 | 1.09 |
| Er2–F3 | 2.328 | 1 | 0.328 | 1.23 | 1.09 |
| Er3–F1 | 2.338 | 1 | 0.331 | 1.24 | 1.10 |
| Er2–F4 | 2.418 | 1 | 0.256 | 1.28 | 1.14 |
| Er1–F13 | 2.435 | 1 | 0.251 | 1.29 | 1.14 |
| Er1–F6 | 2.448 | 1 | 0.241 | 1.30 | 1.15 |
| Er2–F2 | 2.449 | 1 | 0.242 | 1.30 | 1.15 |
| Er3–F3 | 2.481 | 1 | 0.226 | 1.31 | 1.17 |
| Er2–F10 | 2.561 | 1 | 0.176 | 1.33 | 1.23 |
| Er2–F2 | 2.595 | 1 | 0.157 | 1.35 | 1.25 |
| Er1–F6 | 2.624 | 1 | 0.155 | 1.36 | 1.26 |

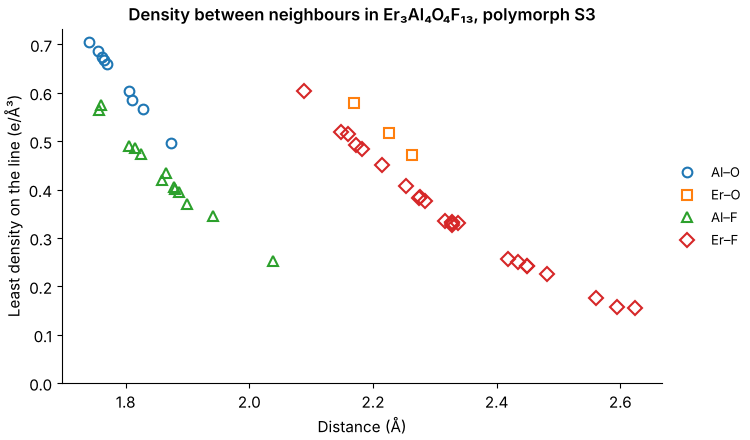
The least electron density on the straight line between each pair of neighbours, against their distance.

This is the density in e/Å³ along the densest contact of each pair of elements, against the share of the way from the first atom to the second.

| Share | Al–O, 1.74 Å | Er–O, 2.17 Å | Al–F, 1.76 Å | Er–F, 2.09 Å |
| --- | --- | --- | --- | --- |
| 0.15 | 27.6 | 66.6 | 26.8 | 76.8 |
| 0.20 | 11.9 | 19.4 | 11.4 | 22.9 |
| 0.25 | 4.86 | 8.1 | 4.61 | 9.29 |
| 0.30 | 2.06 | 4.31 | 1.91 | 4.93 |
| 0.35 | 1.04 | 2.38 | 0.918 | 2.78 |
| 0.40 | 0.734 | 1.33 | 0.61 | 1.57 |
| 0.45 | 0.723 | 0.808 | 0.587 | 0.931 |
| 0.50 | 0.864 | 0.602 | 0.716 | 0.653 |
| 0.55 | 1.13 | 0.595 | 0.979 | 0.611 |
| 0.60 | 1.54 | 0.741 | 1.42 | 0.762 |
| 0.65 | 2.13 | 1.07 | 2.13 | 1.15 |
| 0.70 | 2.98 | 1.65 | 3.25 | 1.89 |
| 0.75 | 4.14 | 2.61 | 5 | 3.22 |
| 0.80 | 5.59 | 4.1 | 7.54 | 5.51 |
| 0.85 | 7.6 | 6.08 | 10.8 | 8.96 |

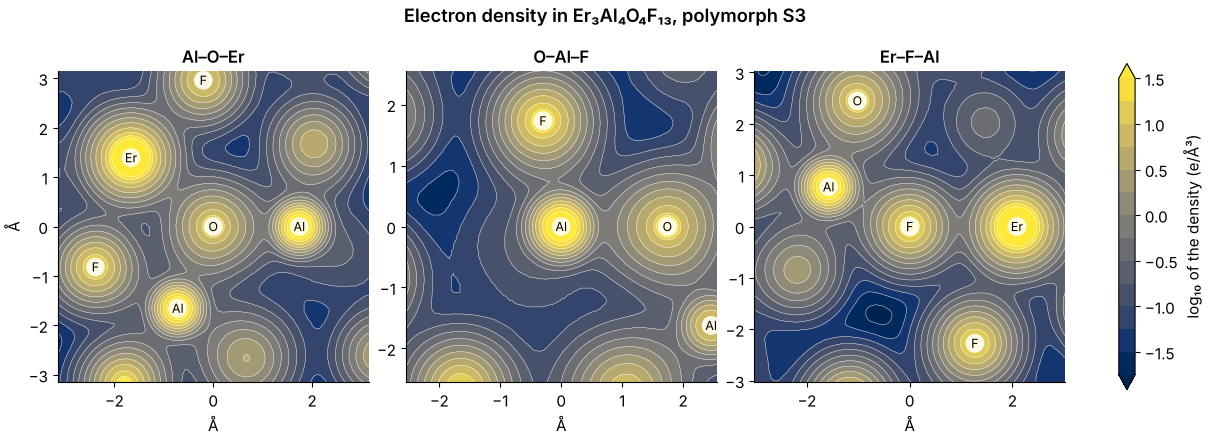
The density of all electrons in planes through Al–O–Er, O–Al–F and Er–F–Al, with contours a quarter of a decade apart. Atoms within 0.35 Å of a plane are labelled.

The electron localisation function, ELF, is near 1 where electrons pair, 0.5 in a uniform gas, and near 0 between closed shells. It was found from the smooth valence orbitals on a grid of 28×48×50 points, so it is only qualitative near a nucleus, and means nothing inside the cores. These are its values along the same lines.

| Share | Al–O | Er–O | Al–F | Er–F |
| --- | --- | --- | --- | --- |
| 0.25 | 0.21 | 0.15 | 0.10 | 0.14 |
| 0.30 | 0.40 | 0.23 | 0.24 | 0.21 |
| 0.35 | 0.59 | 0.24 | 0.42 | 0.23 |
| 0.40 | 0.71 | 0.21 | 0.57 | 0.20 |
| 0.45 | 0.78 | 0.18 | 0.68 | 0.15 |
| 0.50 | 0.82 | 0.22 | 0.74 | 0.15 |
| 0.55 | 0.85 | 0.37 | 0.79 | 0.25 |
| 0.60 | 0.86 | 0.60 | 0.82 | 0.47 |
| 0.65 | 0.86 | 0.77 | 0.84 | 0.71 |
| 0.70 | 0.84 | 0.84 | 0.83 | 0.81 |
| 0.75 | 0.79 | 0.85 | 0.80 | 0.83 |

| Pair | Mean ELF where the density is least |
| --- | --- |
| Al–O | 0.75 |
| Er–O | 0.26 |
| Al–F | 0.56 |
| Er–F | 0.12 |

Only the outer shell of Al counts in this ELF, which raises it beside that element even where a bond is ionic. A high value there doesn't show covalent bonding.

Its maxima above 0.6 that lie over 0.45 Å from every nucleus mark bonding pairs, lone pairs, or the closed outer shell of an anion or a cation. One this close to a heavy atom can lie inside its core. In a void with almost no density the function is unreliable. Those over 0.5 Å beyond the nearest atom's covalent radius aren't listed. This is the highest beside each site.

| Nearest site | ELF | Fractional position | Distance (Å) | Next nearest | Its distance (Å) |
| --- | --- | --- | --- | --- | --- |
| O1 | 0.87 | 0.500 0.396 0.940 | 0.71 | Al1 | 1.12 |
| O3 | 0.87 | 0.036 0.104 0.080 | 0.65 | Al3 | 1.12 |
| O2 | 0.87 | 0.071 0.250 0.340 | 0.68 | Al2 | 1.13 |
| O4 | 0.86 | 0.750 0.500 0.000 | 0.68 | Al1 | 1.18 |
| F13 | 0.86 | 0.857 0.229 0.840 | 0.55 | Al1 | 1.99 |
| F7 | 0.86 | 0.536 0.146 0.720 | 0.58 | Al3 | 2.11 |
| F5 | 0.86 | 0.929 0.104 0.640 | 0.52 | Al2 | 2.23 |
| F10 | 0.85 | 0.857 0.812 0.460 | 0.56 | Al2 | 2.20 |
| F11 | 0.85 | 0.607 0.021 0.960 | 0.56 | Al3 | 2.05 |
| F6 | 0.85 | 0.750 0.500 0.600 | 0.55 | Al1 | 2.12 |
| F2 | 0.85 | 0.214 0.708 0.220 | 0.53 | Al4 | 2.11 |
| F12 | 0.85 | 0.536 0.188 0.380 | 0.57 | Al2 | 2.06 |
| F8 | 0.85 | 0.571 0.750 0.860 | 0.52 | Al1 | 1.98 |
| F4 | 0.85 | 0.964 0.938 0.860 | 0.56 | Al3 | 2.15 |
| F1 | 0.85 | 0.286 0.896 0.320 | 0.57 | Er2 | 2.10 |
| F9 | 0.85 | 0.143 0.625 0.760 | 0.55 | Er3 | 2.00 |
| F3 | 0.84 | 0.571 0.625 0.420 | 0.56 | F10 | 2.16 |

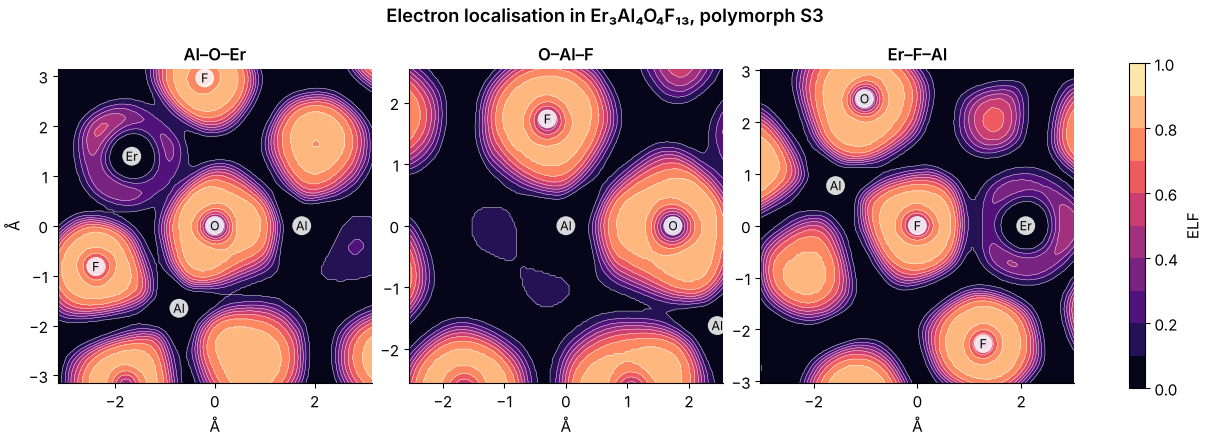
The electron localisation function of the valence electrons in planes through Al–O–Er, O–Al–F and Er–F–Al. Atoms within 0.35 Å of a plane are labelled, and values inside their cores mean nothing. Any specks or ragged edges where the density is low are numerical noise.

VASP averages an electron's electrostatic energy in the smooth density over a small sphere round each nucleus. Between atoms of one element, a lower energy tends to bind the core electrons more tightly. It isn't a core level, which also feels exchange and correlation, and the true shape of the atom's own shells inside its sphere. So calculated core levels can split by more or less. These are VASP's values in eV, with the atoms in order of atomic number.

```
 average (electrostatic) potential at core
       1-119.3064       2-119.0240       3-118.6844       4-118.9959       5-118.7870
       6-118.8396       7-118.5496       8-118.3514       9-119.1800      10-118.1545
      11-119.0945      12-118.6745      13-119.3309      14-119.0572      15-118.4179
      16-118.4981      17-119.3507      18 -78.4155      19 -77.9956      20 -78.1170
      21 -77.6834      22 -37.7063      23 -37.4967      24 -38.3090
```

| Site | Energy at the core (eV) | Below the element's mean (eV) | Madelung potential of the Bader charges (V) | Of the nominal charges (V) |
| --- | --- | --- | --- | --- |
| Er1 | -37.706 | -0.13 | -22.03 | -28.37 |
| Er2 | -37.497 | -0.34 | -22.56 | -29.37 |
| Er3 | -38.309 | +0.47 | -21.79 | -27.41 |
| Al1 | -78.415 | +0.36 | -29.08 | -34.90 |
| Al2 | -77.996 | -0.06 | -28.93 | -35.25 |
| Al3 | -78.117 | +0.06 | -29.28 | -35.52 |
| Al4 | -77.683 | -0.37 | -28.45 | -35.42 |
| O1 | -119.306 | +0.30 | +23.05 | +26.91 |
| O2 | -119.024 | +0.02 | +20.77 | +25.71 |
| O3 | -118.684 | -0.32 | +20.84 | +25.42 |
| O4 | -118.996 | -0.01 | +20.60 | +25.25 |
| F1 | -118.787 | 0.00 | +10.34 | +12.70 |
| F2 | -118.840 | +0.05 | +10.30 | +12.28 |
| F3 | -118.550 | -0.24 | +8.31 | +11.54 |
| F4 | -118.351 | -0.44 | +8.96 | +11.11 |
| F5 | -119.180 | +0.39 | +10.25 | +13.01 |
| F6 | -118.154 | -0.64 | +9.32 | +11.49 |
| F7 | -119.094 | +0.30 | +10.19 | +12.92 |
| F8 | -118.674 | -0.12 | +9.86 | +12.15 |
| F9 | -119.331 | +0.54 | +10.48 | +13.55 |
| F10 | -119.057 | +0.27 | +10.20 | +12.86 |
| F11 | -118.418 | -0.37 | +9.45 | +11.44 |
| F12 | -118.498 | -0.29 | +10.09 | +12.21 |
| F13 | -119.351 | +0.56 | +11.99 | +13.68 |

The Madelung potentials are Ewald sums over point charges at the other nuclei. A higher one binds electrons more tightly, but it leaves out the atom's own charge and the shapes of its neighbours, so it need not follow small shifts. Their energy, E = ½ Σ qV, is -14.29 eV per atom with the Bader charges and -21.80 with the nominal ones.

## Thermal expansion and heat capacity of polymorph S3

The phonons here are calculated in the learned interatomic potential that was used for the structure search.

A harmonic crystal doesn't expand. A real one does because its frequencies change with strain, so that straining it can lower the phonons' free energy at the cost of some elastic energy. Two routes are taken. The first expands to first order about the static structure, which gives every direction. The second finds the least of the free energy over several volumes, which also gives the bulk modulus against temperature, but it keeps the static shape of the cell at each volume. Neither includes the change of frequency that the phonons' own amplitudes bring.

### Polymorph S3

The structure (P1, 24 atoms) was taken from DFT and relaxed again in the learned potential, since phonons need a structure at rest in the forces that are used. Its volume went from 11.001 to 11.153 Å³ per atom, a change of 1.4%, and the furthest that an atom moved within the cell was 0.040 Å. The conventional cell is then a = 4.714, b = 7.283 and c = 8.170 Å, with α = 81.8°, β = 74.6° and γ = 88.0°.

The force constants come from moving each of the 24 atoms of the primitive cell by ±0.02 Å along three axes, in a supercell of 3456 atoms whose shortest repeat is 34.8 Å. On a mesh of 12×8×8 wave vectors, which avoids Γ, the frequencies reach 27.31 THz and average 10.79 THz. The lowest is 0.31 THz, so none is imaginary.

The mesh's modes are spread as follows, per atom of the crystal. Each mode is divided among the elements by their shares of its kinetic energy.

| Frequency (THz) | All | O | F | Al | Er |
| --- | --- | --- | --- | --- | --- |
| 0.00 to 0.91 | 0.0041 | 0.0003 | 0.0011 | 0.0005 | 0.0023 |
| 0.91 to 1.82 | 0.0499 | 0.0022 | 0.0131 | 0.0035 | 0.0311 |
| 1.82 to 2.73 | 0.1151 | 0.0039 | 0.0254 | 0.0066 | 0.0792 |
| 2.73 to 3.64 | 0.1599 | 0.0057 | 0.0387 | 0.0090 | 0.1065 |
| 3.64 to 4.55 | 0.1351 | 0.0073 | 0.0616 | 0.0106 | 0.0555 |
| 4.55 to 5.46 | 0.1773 | 0.0120 | 0.1131 | 0.0140 | 0.0381 |
| 5.46 to 6.37 | 0.1820 | 0.0160 | 0.1294 | 0.0184 | 0.0182 |
| 6.37 to 7.28 | 0.1777 | 0.0163 | 0.1309 | 0.0191 | 0.0114 |
| 7.28 to 8.19 | 0.1573 | 0.0177 | 0.1149 | 0.0181 | 0.0067 |
| 8.19 to 9.11 | 0.1736 | 0.0190 | 0.1304 | 0.0190 | 0.0051 |
| 9.11 to 10.02 | 0.1916 | 0.0293 | 0.1310 | 0.0257 | 0.0055 |
| 10.02 to 10.93 | 0.1427 | 0.0247 | 0.0949 | 0.0199 | 0.0032 |
| 10.93 to 11.84 | 0.1497 | 0.0212 | 0.1015 | 0.0248 | 0.0023 |
| 11.84 to 12.75 | 0.1774 | 0.0267 | 0.1102 | 0.0378 | 0.0027 |
| 12.75 to 13.66 | 0.1479 | 0.0193 | 0.0981 | 0.0286 | 0.0019 |
| 13.66 to 14.57 | 0.1243 | 0.0203 | 0.0756 | 0.0266 | 0.0018 |
| 14.57 to 15.48 | 0.1076 | 0.0212 | 0.0577 | 0.0276 | 0.0012 |
| 15.48 to 16.39 | 0.0802 | 0.0089 | 0.0497 | 0.0212 | 0.0004 |
| 16.39 to 17.30 | 0.0849 | 0.0112 | 0.0494 | 0.0239 | 0.0003 |
| 17.30 to 18.21 | 0.0778 | 0.0175 | 0.0312 | 0.0287 | 0.0004 |
| 18.21 to 19.12 | 0.0707 | 0.0206 | 0.0252 | 0.0247 | 0.0003 |
| 19.12 to 20.03 | 0.0625 | 0.0238 | 0.0168 | 0.0217 | 0.0002 |
| 20.03 to 20.94 | 0.0366 | 0.0138 | 0.0096 | 0.0130 | 0.0001 |
| 20.94 to 21.85 | 0.0125 | 0.0051 | 0.0033 | 0.0041 | 0.0001 |
| 21.85 to 22.76 | 0.0347 | 0.0154 | 0.0070 | 0.0121 | 0.0002 |
| 22.76 to 23.67 | 0.0417 | 0.0326 | 0.0015 | 0.0075 | 0.0001 |
| 23.67 to 24.58 | 0.0417 | 0.0283 | 0.0014 | 0.0119 | 0.0001 |
| 24.58 to 25.50 | 0.0413 | 0.0289 | 0.0009 | 0.0114 | 0.0001 |
| 25.50 to 26.41 | 0.0312 | 0.0232 | 0.0010 | 0.0070 | 0.0000 |
| 26.41 to 27.32 | 0.0107 | 0.0075 | 0.0003 | 0.0030 | 0.0000 |

#### Heat capacity and entropy

With x = hν/kT, a mode adds k·x²eˣ/(eˣ − 1)² to the heat capacity, k[x/(eˣ − 1) − ln(1 − e⁻ˣ)] to the entropy, and hν/2 + kT ln(1 − e⁻ˣ) to the free energy. These are averaged over the mesh, and given per atom. The mean square frequency is 152.89 THz², which corresponds to a Debye temperature of (h/k)·√(5⟨ν²⟩/3) = 766 K.

| T (K) | Free energy (meV) | Energy (meV) | Entropy (k) | Cv (k) | Cv (J/(g K)) |
| --- | --- | --- | --- | --- | --- |
| 0 | 66.96 | 66.96 | 0.0000 | 0.0000 | 0.0000 |
| 30 | 66.94 | 67.05 | 0.0444 | 0.1182 | 0.0256 |
| 40 | 66.88 | 67.19 | 0.0912 | 0.2141 | 0.0464 |
| 50 | 66.77 | 67.42 | 0.1504 | 0.3218 | 0.0697 |
| 75 | 66.26 | 68.43 | 0.3355 | 0.6142 | 0.1331 |
| 100 | 65.31 | 70.07 | 0.5528 | 0.9085 | 0.1969 |
| 125 | 63.87 | 72.33 | 0.7854 | 1.1821 | 0.2562 |
| 150 | 61.92 | 75.14 | 1.0229 | 1.4252 | 0.3089 |
| 200 | 56.50 | 82.17 | 1.4893 | 1.8152 | 0.3934 |
| 250 | 49.13 | 90.63 | 1.9263 | 2.0962 | 0.4543 |
| 300 | 39.95 | 100.12 | 2.3273 | 2.2975 | 0.4980 |
| 350 | 29.12 | 110.35 | 2.6930 | 2.4431 | 0.5295 |
| 400 | 16.79 | 121.11 | 3.0265 | 2.5503 | 0.5528 |
| 450 | 3.08 | 132.28 | 3.3318 | 2.6308 | 0.5702 |
| 500 | −11.88 | 143.76 | 3.6123 | 2.6922 | 0.5835 |
| 600 | −45.22 | 167.35 | 4.1113 | 2.7778 | 0.6021 |
| 700 | −82.55 | 191.54 | 4.5439 | 2.8327 | 0.6140 |
| 800 | −123.38 | 216.13 | 4.9248 | 2.8698 | 0.6220 |
| 900 | −167.31 | 240.97 | 5.2644 | 2.8960 | 0.6277 |
| 1000 | −214.02 | 266.02 | 5.5705 | 2.9151 | 0.6318 |

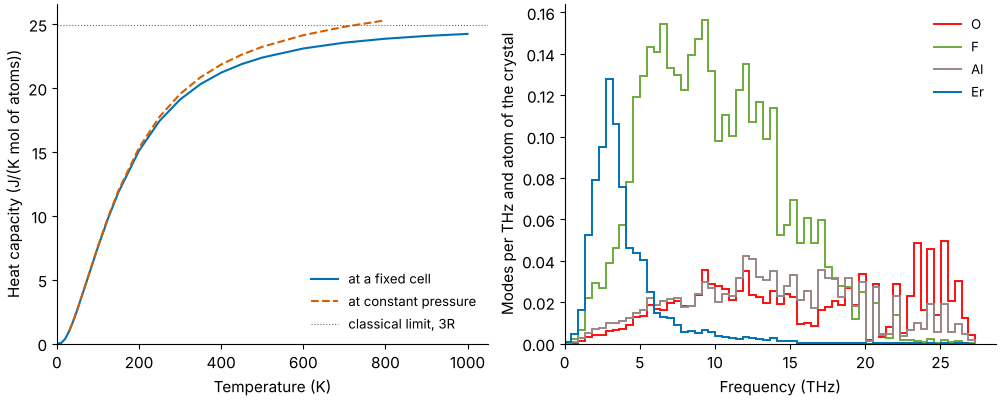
The lattice's heat capacity in S3 (left), and the density of the phonons from which it comes, divided among the elements by their shares of each mode's kinetic energy (right). The curve at constant pressure ends before the strain from warming passes 1.7% in the mean or 3% in one direction.

#### Stiffness

The cell was strained by ±0.6% in each of the six Voigt directions, with shears as engineering strains, and its atoms were relaxed each time. x, y and z are the Cartesian axes in which the conventional cell's unit vectors are a = (1.000, 0.000, 0.000), b = (0.034, 0.999, 0.000), c = (0.265, 0.134, 0.955). Stresses are in GPa, and positive in tension.

| Strain | xx | yy | zz | yz | xz | xy | Energy (meV/atom) | Largest shift (Å) |
| --- | --- | --- | --- | --- | --- | --- | --- | --- |
| +xx | 0.905 | 0.425 | 0.458 | −0.026 | 0.058 | −0.121 | 0.191 | 0.016 |
| −xx | −0.953 | −0.440 | −0.487 | 0.015 | −0.065 | 0.109 | 0.198 | 0.014 |
| +yy | 0.422 | 1.097 | 0.559 | 0.015 | 0.017 | 0.028 | 0.230 | 0.020 |
| −yy | −0.443 | −1.130 | −0.581 | −0.033 | −0.023 | −0.028 | 0.235 | 0.021 |
| +zz | 0.453 | 0.556 | 1.249 | −0.075 | −0.019 | −0.056 | 0.264 | 0.015 |
| −zz | −0.491 | −0.582 | −1.313 | 0.056 | 0.018 | 0.054 | 0.272 | 0.011 |
| +yz | −0.035 | 0.012 | −0.088 | 0.249 | −0.141 | 0.040 | 0.054 | 0.025 |
| −yz | 0.009 | −0.033 | 0.045 | −0.294 | 0.123 | −0.040 | 0.060 | 0.018 |
| +xz | 0.041 | 0.020 | −0.031 | −0.138 | 0.265 | −0.064 | 0.061 | 0.025 |
| −xz | −0.080 | −0.020 | 0.006 | 0.123 | −0.287 | 0.054 | 0.059 | 0.022 |
| +xy | −0.126 | 0.025 | −0.059 | 0.040 | −0.062 | 0.332 | 0.075 | 0.012 |
| −xy | 0.101 | −0.031 | 0.050 | −0.041 | 0.058 | −0.329 | 0.074 | 0.012 |

Each column of the stiffness is the difference between two such stresses over 0.012. So C₁₁ = (0.905 − (−0.953))/0.012 = 154.9 GPa. Making the matrix symmetric and giving it the relaxed structure's symmetry changes no entry by more than 0.2 GPa.

| C (GPa) | xx | yy | zz | yz | xz | xy |
| --- | --- | --- | --- | --- | --- | --- |
| xx | 154.9 | 72.1 | 78.7 | −3.5 | 10.2 | −19.0 |
| yy | 72.1 | 185.6 | 94.9 | 3.9 | 3.3 | 4.7 |
| zz | 78.7 | 94.9 | 213.5 | −11.0 | −3.1 | −9.1 |
| yz | −3.5 | 3.9 | −11.0 | 45.3 | −21.9 | 6.7 |
| xz | 10.2 | 3.3 | −3.1 | −21.9 | 46.0 | −9.9 |
| xy | −19.0 | 4.7 | −9.1 | 6.7 | −9.9 | 55.1 |

Its least eigenvalue is 21.8 GPa, so it resists every strain. Its inverse is the compliance S, and one over the sum of S's upper left nine entries is the static bulk modulus under even pressure, 110.6 GPa.

#### Grüneisen parameters

The force constants were calculated again in each of the twelve strained cells. A mode with eigenvector e and angular frequency ω then has γᵢ = −⟨e|∂D/∂εᵢ|e⟩/(2ω²) = −∂ln ω/∂εᵢ, where D is the dynamical matrix, and its volume parameter is the mean of γ along x, y and z. The optical modes at Γ are these. Modes within 0.005 THz share their mean. No separate long-range electric term is added to the phonons, so the splitting of longitudinal from transverse optical modes is missing at Γ and rough near it.

| Mode | THz | Mostly | γ xx | γ yy | γ zz | γ volume |
| --- | --- | --- | --- | --- | --- | --- |
| 4 | 2.08 | Er 70% | 13.42 | 1.13 | 10.09 | 8.21 |
| 5 | 2.33 | Er 58% | 7.64 | 3.41 | 11.22 | 7.42 |
| 6 | 2.83 | Er 67% | 3.33 | 3.38 | 4.88 | 3.86 |
| 7 | 2.97 | Er 63% | 3.23 | 0.83 | 4.09 | 2.72 |
| 8 | 3.43 | Er 73% | 2.96 | 1.79 | 1.93 | 2.23 |
| 9 | 3.77 | Er 69% | 1.33 | 2.18 | 3.42 | 2.31 |
| 10 | 3.82 | F 49% | 1.01 | 2.70 | 1.78 | 1.83 |
| 11 | 4.17 | F 69% | 2.47 | 1.06 | 1.75 | 1.76 |
| 12 | 4.55 | F 66% | 1.54 | 0.84 | 1.83 | 1.40 |
| 13 | 4.86 | F 70% | 0.83 | 0.88 | 1.30 | 1.00 |
| 14 | 5.14 | F 60% | 1.34 | 1.58 | 1.61 | 1.51 |
| 15 | 5.16 | F 44% | 1.00 | 1.72 | 0.33 | 1.02 |
| 16 | 5.38 | F 67% | 1.63 | 1.26 | 1.21 | 1.37 |
| 17 | 5.54 | F 71% | 0.96 | 1.87 | 0.91 | 1.25 |
| 18 | 5.99 | F 83% | 0.99 | 1.55 | 0.75 | 1.10 |
| 19 | 6.13 | F 69% | 1.27 | 1.03 | 0.52 | 0.94 |
| 20 | 6.33 | F 74% | 1.32 | 1.79 | 0.96 | 1.36 |
| 21 | 6.56 | F 67% | 1.66 | 1.74 | 1.78 | 1.73 |
| 22 | 6.66 | F 73% | 1.62 | 1.15 | 1.81 | 1.53 |
| 23 | 6.85 | F 54% | 1.55 | 1.93 | 1.57 | 1.68 |
| 24 | 7.05 | F 66% | 1.50 | 1.45 | 1.02 | 1.33 |
| 25 | 7.23 | F 71% | 1.13 | 1.06 | 0.74 | 0.98 |
| 26 | 7.44 | F 74% | 1.71 | 0.99 | 1.79 | 1.50 |
| 27 | 7.97 | F 76% | 0.99 | 1.35 | 0.96 | 1.10 |
| 28 | 8.12 | F 85% | 1.23 | 1.93 | 0.33 | 1.16 |
| 29 | 8.40 | F 84% | 1.30 | 0.99 | 2.39 | 1.56 |
| 30 | 8.83 | F 83% | 1.49 | 1.97 | 0.95 | 1.47 |
| 31 | 8.89 | F 71% | 1.48 | 1.52 | 1.65 | 1.55 |
| 32 | 9.01 | F 71% | 1.33 | 1.23 | 1.43 | 1.33 |
| 33 | 9.31 | F 65% | 0.98 | 1.71 | 0.40 | 1.03 |
| 34 | 9.47 | F 78% | 1.72 | 2.12 | 0.76 | 1.53 |
| 35 | 9.65 | F 53% | 1.25 | 1.15 | 1.64 | 1.34 |
| 36 | 9.72 | F 68% | 1.19 | 1.54 | 0.31 | 1.01 |
| 37 | 10.11 | F 64% | 1.11 | 1.13 | 1.85 | 1.37 |
| 38 | 10.40 | F 67% | 1.00 | 1.21 | 1.03 | 1.08 |
| 39 | 10.59 | F 70% | 1.05 | 0.77 | 1.29 | 1.04 |
| 40 | 10.79 | F 60% | 1.45 | 1.51 | 0.97 | 1.31 |
| 41 | 11.11 | F 74% | 0.92 | 0.92 | 0.88 | 0.91 |
| 42 | 11.51 | F 60% | 1.14 | 1.66 | 0.83 | 1.21 |
| 43 | 11.54 | F 69% | 0.45 | 0.66 | 0.96 | 0.69 |
| 44 | 11.87 | F 73% | 1.11 | 1.14 | 1.02 | 1.09 |
| 45 | 11.97 | F 78% | 0.63 | 1.38 | 0.43 | 0.81 |
| 46 | 12.09 | F 63% | 0.45 | 1.01 | 0.51 | 0.66 |
| 47 | 12.43 | F 51% | 0.96 | 0.71 | 1.34 | 1.01 |
| 48 | 12.55 | F 72% | 0.80 | 0.93 | 0.98 | 0.90 |
| 49 | 12.83 | F 69% | 0.90 | 1.36 | 1.30 | 1.19 |
| 50 | 13.05 | F 57% | 0.68 | 0.87 | 1.14 | 0.90 |
| 51 | 13.32 | F 66% | 0.57 | 1.14 | 1.03 | 0.91 |
| 52 | 13.58 | F 55% | 0.72 | 0.64 | 1.07 | 0.81 |
| 53 | 13.75 | F 67% | 0.72 | 1.06 | 1.11 | 0.96 |
| 54 | 13.85 | F 50% | 0.69 | 0.80 | 0.59 | 0.69 |
| 55 | 13.96 | F 51% | 0.29 | 0.56 | 0.80 | 0.55 |
| 56 | 14.98 | F 61% | 0.73 | 0.89 | 0.69 | 0.77 |
| 57 | 15.04 | Al 46% | 0.44 | 0.76 | 0.55 | 0.58 |
| 58 | 16.00 | F 49% | 0.61 | 0.51 | 1.34 | 0.82 |
| 59 | 16.16 | F 72% | 1.77 | 1.50 | 1.23 | 1.50 |
| 60 | 16.46 | F 69% | 0.77 | 1.19 | 1.04 | 1.00 |
| 61 | 16.90 | F 42% | 0.94 | 1.28 | 0.72 | 0.98 |
| 62 | 17.08 | F 55% | 1.16 | 1.03 | 1.03 | 1.08 |
| 63 | 17.32 | F 49% | 0.32 | 1.01 | 0.86 | 0.73 |
| 64 | 18.94 | F 50% | 0.42 | 1.04 | 0.89 | 0.78 |
| 65 | 19.07 | O 46% | 0.44 | 1.15 | 1.28 | 0.96 |
| 66 | 19.60 | O 38% | 1.14 | 0.97 | 1.28 | 1.13 |
| 67 | 20.99 | Al 48% | 0.68 | 0.68 | 1.22 | 0.86 |
| 68 | 21.47 | O 54% | 0.76 | 0.85 | 0.87 | 0.83 |
| 69 | 22.95 | O 72% | 0.83 | 0.63 | 0.89 | 0.78 |
| 70 | 24.02 | O 69% | 0.68 | 1.06 | 0.46 | 0.74 |
| 71 | 25.09 | O 71% | 0.95 | 0.63 | 1.46 | 1.01 |
| 72 | 25.98 | O 76% | 0.59 | 0.72 | 1.72 | 1.01 |

Over the whole mesh, with the branches numbered by frequency at each wave vector:

| Branch | Range (THz) | Mean γ | Its standard deviation | Heat capacity at 300 K (k) | Mostly |
| --- | --- | --- | --- | --- | --- |
| 1 | 0.31 to 2.01 | 5.90 | 2.65 | 0.995 | Er 62% |
| 2 | 0.40 to 2.40 | 3.40 | 1.15 | 0.992 | Er 66% |
| 3 | 0.67 to 2.66 | 3.25 | 1.20 | 0.990 | Er 68% |
| 4 | 2.07 to 2.88 | 2.92 | 1.31 | 0.986 | Er 72% |
| 5 | 2.34 to 3.12 | 2.44 | 0.95 | 0.983 | Er 71% |
| 6 | 2.68 to 3.29 | 2.27 | 0.59 | 0.980 | Er 70% |
| 7 | 2.97 to 3.49 | 2.03 | 0.54 | 0.977 | Er 66% |
| 8 | 3.29 to 3.84 | 1.93 | 0.46 | 0.974 | Er 57% |
| 9 | 3.55 to 4.16 | 1.83 | 0.40 | 0.970 | Er 53% |
| 10 | 3.80 to 4.35 | 1.72 | 0.33 | 0.965 | F 44% |
| 11 | 4.07 to 4.60 | 1.80 | 0.43 | 0.961 | F 55% |
| 12 | 4.38 to 4.90 | 1.57 | 0.42 | 0.955 | F 65% |
| 13 | 4.58 to 5.07 | 1.49 | 0.44 | 0.951 | F 62% |
| 14 | 4.69 to 5.26 | 1.39 | 0.38 | 0.947 | F 62% |
| 15 | 4.99 to 5.47 | 1.27 | 0.23 | 0.943 | F 66% |
| 16 | 5.25 to 5.70 | 1.17 | 0.19 | 0.938 | F 68% |
| 17 | 5.47 to 5.87 | 1.15 | 0.26 | 0.934 | F 67% |
| 18 | 5.71 to 6.11 | 1.14 | 0.21 | 0.929 | F 72% |
| 19 | 5.89 to 6.41 | 1.27 | 0.17 | 0.924 | F 74% |
| 20 | 6.15 to 6.48 | 1.23 | 0.20 | 0.919 | F 74% |
| 21 | 6.35 to 6.63 | 1.38 | 0.18 | 0.915 | F 77% |
| 22 | 6.57 to 6.89 | 1.44 | 0.21 | 0.909 | F 74% |
| 23 | 6.78 to 7.12 | 1.51 | 0.22 | 0.903 | F 74% |
| 24 | 7.00 to 7.34 | 1.36 | 0.19 | 0.897 | F 70% |
| 25 | 7.15 to 7.58 | 1.42 | 0.20 | 0.892 | F 71% |
| 26 | 7.41 to 7.80 | 1.20 | 0.18 | 0.885 | F 71% |
| 27 | 7.64 to 8.19 | 1.25 | 0.17 | 0.878 | F 74% |
| 28 | 7.93 to 8.36 | 1.34 | 0.17 | 0.870 | F 76% |
| 29 | 8.17 to 8.62 | 1.34 | 0.18 | 0.863 | F 78% |
| 30 | 8.41 to 8.84 | 1.39 | 0.19 | 0.856 | F 77% |
| 31 | 8.58 to 9.03 | 1.54 | 0.21 | 0.849 | F 73% |
| 32 | 8.74 to 9.25 | 1.38 | 0.17 | 0.843 | F 72% |
| 33 | 9.01 to 9.47 | 1.23 | 0.15 | 0.837 | F 67% |
| 34 | 9.18 to 9.64 | 1.36 | 0.14 | 0.831 | F 70% |
| 35 | 9.28 to 9.83 | 1.30 | 0.17 | 0.826 | F 67% |
| 36 | 9.49 to 10.01 | 1.25 | 0.12 | 0.820 | F 68% |
| 37 | 9.75 to 10.25 | 1.28 | 0.13 | 0.812 | F 70% |
| 38 | 10.07 to 10.55 | 1.06 | 0.12 | 0.802 | F 65% |
| 39 | 10.32 to 10.77 | 0.99 | 0.10 | 0.793 | F 66% |
| 40 | 10.60 to 11.10 | 1.00 | 0.11 | 0.784 | F 69% |
| 41 | 10.77 to 11.31 | 0.93 | 0.17 | 0.775 | F 66% |
| 42 | 10.98 to 11.53 | 0.90 | 0.15 | 0.765 | F 70% |
| 43 | 11.31 to 11.80 | 0.92 | 0.13 | 0.758 | F 69% |
| 44 | 11.60 to 11.99 | 0.90 | 0.12 | 0.749 | F 63% |
| 45 | 11.86 to 12.16 | 0.90 | 0.12 | 0.742 | F 65% |
| 46 | 12.03 to 12.35 | 0.88 | 0.14 | 0.735 | F 60% |
| 47 | 12.25 to 12.63 | 0.89 | 0.13 | 0.725 | F 61% |
| 48 | 12.51 to 12.89 | 0.92 | 0.13 | 0.718 | F 62% |
| 49 | 12.72 to 13.07 | 0.93 | 0.09 | 0.710 | F 68% |
| 50 | 12.83 to 13.32 | 0.91 | 0.08 | 0.701 | F 67% |
| 51 | 13.16 to 13.77 | 0.92 | 0.11 | 0.690 | F 65% |
| 52 | 13.46 to 14.01 | 0.96 | 0.17 | 0.680 | F 67% |
| 53 | 13.62 to 14.24 | 0.93 | 0.19 | 0.672 | F 65% |
| 54 | 13.85 to 14.52 | 0.81 | 0.13 | 0.661 | F 56% |
| 55 | 14.03 to 14.86 | 0.70 | 0.13 | 0.648 | F 50% |
| 56 | 14.68 to 15.22 | 0.75 | 0.08 | 0.633 | F 55% |
| 57 | 15.05 to 15.53 | 0.82 | 0.12 | 0.621 | F 54% |
| 58 | 15.61 to 16.17 | 1.04 | 0.19 | 0.601 | F 62% |
| 59 | 15.90 to 16.58 | 1.14 | 0.11 | 0.587 | F 63% |
| 60 | 16.39 to 17.11 | 0.99 | 0.10 | 0.568 | F 64% |
| 61 | 16.92 to 17.46 | 0.98 | 0.08 | 0.552 | F 51% |
| 62 | 17.08 to 18.00 | 0.91 | 0.10 | 0.538 | F 40% |
| 63 | 17.42 to 18.62 | 0.84 | 0.07 | 0.522 | F 38% |
| 64 | 18.31 to 19.06 | 0.76 | 0.08 | 0.500 | F 40% |
| 65 | 18.74 to 19.54 | 0.97 | 0.07 | 0.483 | Al 40% |
| 66 | 19.51 to 20.06 | 1.00 | 0.07 | 0.462 | O 38% |
| 67 | 20.38 to 21.22 | 0.95 | 0.05 | 0.428 | O 36% |
| 68 | 21.48 to 22.70 | 0.82 | 0.04 | 0.388 | O 46% |
| 69 | 22.95 to 23.49 | 0.74 | 0.03 | 0.351 | O 78% |
| 70 | 23.98 to 24.40 | 0.80 | 0.05 | 0.325 | O 68% |
| 71 | 24.95 to 25.53 | 0.98 | 0.04 | 0.300 | O 70% |
| 72 | 25.82 to 27.31 | 1.00 | 0.03 | 0.274 | O 73% |

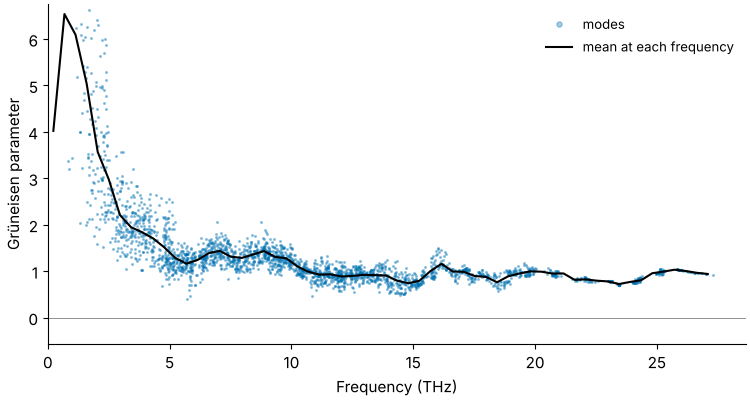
The volume Grüneisen parameters of 2,500 modes of S3 picked at random from the mesh, of which 19 lie outside the plot. A positive one softens as the crystal swells. Modes with a negative one hold 0.0% of the heat capacity at 300 K.

#### Expansion to first order

Warming at a fixed cell builds up a thermal pressure, positive in compression, whose slope with temperature is Σ c·γᵢ/V over the modes, where c is a mode's heat capacity. Letting the cell yield turns that into α = S·Σ c·γ/V. At 300 K, Cv = 2.2975 k per atom and V = 11.153 Å³ per atom, so Cv/V = 2.8442 MPa/K.

| Direction | γ, weighted by heat capacity | Thermal pressure's slope (MPa/K) | α (10⁻⁶/K) |
| --- | --- | --- | --- |
| xx | 1.496 | 4.254 | 18.52 |
| yy | 1.306 | 3.714 | 4.04 |
| zz | 1.510 | 4.294 | 14.29 |
| yz | 0.434 | 1.235 | 42.40 |
| xz | 0.093 | 0.263 | 23.81 |
| xy | −0.022 | −0.062 | 6.39 |

The first three add up to a volume coefficient of 36.8×10⁻⁶/K, and the shears are engineering strains. The tensor's principal values are −13.5, 12.5, 37.8×10⁻⁶/K. Zero-point motion alone swells the static cell by 0.90% in volume. The heat capacity at constant pressure adds T·V·α·C·α, which is 0.0517 k per atom at 300 K.

| T (K) | γ = αBV/Cv | α along a (10⁻⁶/K) | along b | along c | α volume | Volume over the static one (%) | Cp (J/(K mol of atoms)) |
| --- | --- | --- | --- | --- | --- | --- | --- |
| 30 | 3.604 | 3.45 | −2.21 | 8.09 | 4.77 | 0.907 | 0.985 |
| 40 | 3.053 | 5.03 | −2.75 | 11.16 | 7.32 | 0.913 | 1.786 |
| 50 | 2.692 | 6.40 | −2.95 | 13.55 | 9.70 | 0.922 | 2.688 |
| 75 | 2.186 | 9.22 | −2.55 | 17.56 | 15.03 | 0.953 | 5.140 |
| 100 | 1.927 | 11.43 | −1.58 | 20.02 | 19.59 | 0.996 | 7.615 |
| 125 | 1.771 | 13.18 | −0.48 | 21.68 | 23.42 | 1.050 | 9.926 |
| 150 | 1.668 | 14.55 | 0.55 | 22.86 | 26.60 | 1.113 | 11.988 |
| 200 | 1.544 | 16.47 | 2.23 | 24.44 | 31.36 | 1.258 | 15.322 |
| 250 | 1.475 | 17.70 | 3.43 | 25.42 | 34.60 | 1.424 | 17.757 |
| 300 | 1.433 | 18.52 | 4.27 | 26.09 | 36.85 | 1.603 | 19.532 |
| 350 | 1.406 | 19.08 | 4.87 | 26.55 | 38.44 | 1.791 | 20.846 |
| 400 | 1.387 | 19.48 | 5.30 | 26.89 | 39.59 | 1.986 | 21.841 |
| 450 | 1.374 | 19.77 | 5.62 | 27.15 | 40.45 | 2.187 | 22.612 |
| 500 | 1.364 | 19.99 | 5.86 | 27.34 | 41.11 | 2.391 | 23.225 |
| 600 | 1.351 | 20.29 | 6.20 | 27.61 | 42.01 | 2.806 | 24.138 |
| 700 | 1.343 | 20.48 | 6.41 | 27.79 | 42.58 | 3.230 | 24.794 |
| 800 | 1.338 | 20.61 | 6.55 | 27.90 | 42.97 | 3.658 | 25.299 |

Under 30 K the mesh is too coarse for the few modes that count. By 900 K the strain from warming has passed 1.7% in the mean or 3% in one direction, and a theory of first order gives no value.

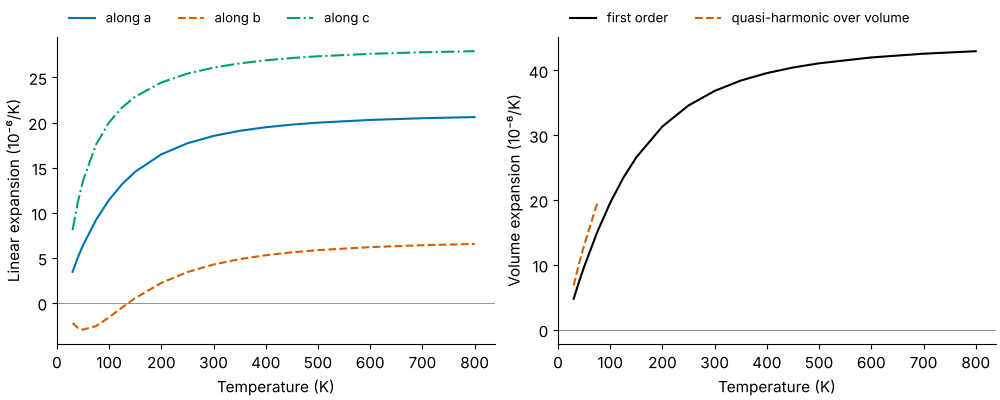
The coefficients of thermal expansion of S3, along the conventional cell's axes to first order (left) and of its volume (right). The first-order curves end before the strain from warming passes 1.7% in the mean or 3% in one direction. The quasi-harmonic curve ends where its least free energy leaves the volumes in the fit, or at 1,000 K.

#### The quasi-harmonic approximation over volume

At each of these volumes the cell's shape and the atoms were relaxed in the static potential, and the phonons were calculated again. Energies are in meV per atom, the static one being measured from the static minimum.

| Change (%) | Volume (Å³/atom) | Static energy | Static pressure (GPa) | Lowest mode (THz) | Mean (THz) | Phonons' free energy at 0 K | 300 K | 600 K | 900 K | In the fit |
| --- | --- | --- | --- | --- | --- | --- | --- | --- | --- | --- |
| −3.5 | 10.762 | 5.09 | 4.317 | 0.37 | 11.193 | 69.44 | 43.98 | −38.31 | −157.29 | yes |
| −2.0 | 10.930 | 1.61 | 2.365 | 0.35 | 11.022 | 68.38 | 42.33 | −41.10 | −161.33 | yes |
| −1.0 | 11.041 | 0.39 | 1.146 | 0.33 | 10.908 | 67.67 | 41.17 | −43.10 | −164.23 | yes |
| 0.0 | 11.153 | 0.00 | 0.000 | 0.31 | 10.795 | 66.96 | 39.95 | −45.22 | −167.31 | yes |
| 1.0 | 11.264 | 0.37 | −1.058 | 0.26 | 10.684 | 66.28 | 38.66 | −47.51 | −170.66 | yes |
| 2.0 | 11.376 | −1.11 | −0.413 | 0.33 | 10.720 | 66.50 | 39.11 | −46.79 | −169.64 | no |
| 3.5 | 11.543 | −0.16 | −1.488 | 0.33 | 10.633 | 65.96 | 38.41 | −47.92 | −171.26 | no |
| 5.0 | 11.710 | 2.01 | −2.627 | 0.34 | 10.506 | 65.17 | 36.99 | −50.42 | −174.90 | no |
| 7.0 | 11.933 | 6.53 | −3.794 | 0.32 | 10.371 | 64.34 | 35.43 | −53.17 | −178.91 | no |
| 9.5 | 12.212 | 14.15 | −4.938 | 0.32 | 10.236 | 63.50 | 34.03 | −55.60 | −182.45 | no |

Modes that are imaginary or under 0.1 THz are left out of the sums, and take their entropy with them. So the fit uses the longest run of volumes round the static one in which a real lowest mode keeps a third of its frequency, the share that is left out changes by under 0.05%, the cell relaxed, and the results lie on smooth curves.

The static energy is fitted by a third-order Birch–Murnaghan curve, which gives the calculated pressures within 0.02 GPa, and the phonons' free energy by a parabola, which misses it at 300 K by at most 0.008 meV per atom. Their sum F is least at the equilibrium volume. There B = V·∂²F/∂V², α = (∂s/∂V)/B with s the entropy, and Cp = Cv + T·V·B·α².

| T (K) | Volume (Å³/atom) | B (GPa) | α volume (10⁻⁶/K) | The same to first order | Cp (J/(K mol of atoms)) |
| --- | --- | --- | --- | --- | --- |
| 0 | 11.2559 | 106.4 | 0.0 | 0.0 | 0.000 |
| 50 | 11.2589 | 105.7 | 13.0 | 9.7 | 2.771 |
| 75 | 11.2635 | 104.8 | 19.5 | 15.0 | 5.242 |

By 100 K the least free energy has left the volumes in the fit, and no value is given.

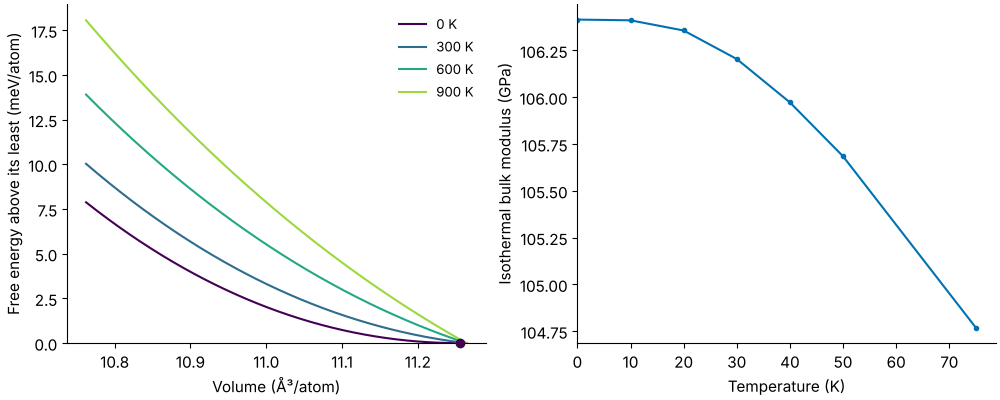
The fitted quasi-harmonic free energy of S3 against volume, each curve measured from its own lowest value, with a dot on each minimum that lies inside the range (left). The bulk modulus is the curvature at the minimum (right).

#### Error bars

The first-order calculation was repeated with a supercell of 1752 atoms, a mesh of 10×6×6 and strains of ±1.0%. Its lowest mode is 0.33 THz. At 300 K the two runs give the following.

| Run | α along a (10⁻⁶/K) | along b | along c | α volume | γ = αBV/Cv | Static B (GPa) | Cp (J/(K mol of atoms)) | Entropy (J/(K mol of atoms)) |
| --- | --- | --- | --- | --- | --- | --- | --- | --- |
| Main | 18.52 | 4.27 | 26.09 | 36.85 | 1.43 | 110.61 | 19.53 | 19.35 |
| Repeated | 18.39 | 4.07 | 27.20 | 37.20 | 1.44 | 110.40 | 19.54 | 19.35 |

| Value | Source | Arithmetic | Change |
| --- | --- | --- | --- |
| Volume expansion, first order (10⁻⁶/K) | supercell, mesh and strain | 37.20 − 36.85 | 0.35 |
| Grüneisen parameter, αBV/Cv | supercell, mesh and strain | 1.44 − 1.43 | 0.01 |
| Cp (J/(K mol of atoms)) | supercell, mesh and strain | 19.54 − 19.53 | 0.01 |
| Cp (J/(K mol of atoms)) | the expansion's bar | 2 × 0.35/63.76 × 0.43, which is Cp − Cv; 63.76 is the sum of the principal expansions without their signs | 0.00 |
| Vibrational entropy (J/(K mol of atoms)) | supercell, mesh and strain | 19.35 − 19.35 | 0.00 |
| Static bulk modulus (GPa) | supercell, mesh and strain | 110.40 − 110.61 | −0.21 |

A value's bar is the root of the sum of the squares of its changes, and at least one in the last place that is printed.

### The polymorph's values

| At 300 K | Value | Error bar | The bar covers |
| --- | --- | --- | --- |
| Volume expansion, first order (10⁻⁶/K) | 36.8 | ±0.3 | supercell, mesh and strain |
| Grüneisen parameter, αBV/Cv | 1.43 | ±0.01 | supercell, mesh and strain |
| Cp (J/(K mol of atoms)) | 19.53 | ±0.01 | supercell, mesh and strain; the expansion's bar |
| Vibrational entropy (J/(K mol of atoms)) | 19.35 | ±0.01 | supercell, mesh and strain |
| Static bulk modulus (GPa) | 110.6 | ±0.2 | supercell, mesh and strain |
| Cp (J/(g K)) | 0.509 | ±0.001 | supercell, mesh and strain; the expansion's bar |
| Debye temperature of the hot limit, from the mean square frequency (K) | 766 | not calculated | nothing |

The linear expansion of S3 at 300 K, to first order and in 10⁻⁶/K, is:

| Run | Along a | Along b | Along c | Least principal value | Middle | Greatest |
| --- | --- | --- | --- | --- | --- | --- |
| Main | 18.5 | 4.3 | 26.1 | −13.5 | 12.5 | 37.8 |
| Repeated with other settings | 18.4 | 4.1 | 27.2 | −14.5 | 12.5 | 39.2 |

As a test, six supercells were drawn from the harmonic phonons' own distribution of displacements, with zero-point motion. This is the rms force that the harmonic constants miss in them, as a share of the whole, at the first of 100, 300 and 600 K where it passes 40%. The test's supercell is smaller than the phonons', and has harmonic constants of its own. A large share need not shift an element's mean frequency much.

| T (K) | All atoms of S3 | O | F | Al | Er |
| --- | --- | --- | --- | --- | --- |
| 600 | 34% | 23% | 36% | 32% | 43% |

No bar covers anharmonicity beyond the quasi-harmonic level or the functional's error. For S3 the route over volume gave too little to compare with, so the expansion's bar lacks the two theories' difference, which may be its largest part. For Er in S3 43% of the rms force isn't harmonic at 600 K, so that element's motion is rough from there. No separate long-range electric term is added to the phonons, so the splitting of longitudinal from transverse optical modes is missing at Γ and rough near it. Values above room temperature assume that the phase survives.

## Thermal conductivity of the lattice of polymorph S3

The phonons here are calculated in the learned interatomic potential that was used for the structure search.

Phonons carry heat in two ways. Each mode travels as a particle until it is scattered, which gives κ = Σ c·v·v·τ/V from its heat capacity c, group velocity v and lifetime τ. Where branches lie closer together than their widths, heat also passes between them like a wave. That second part, the coherence, comes from the terms of the Green–Kubo formula that join two different branches at one wave vector, each weighted by a Lorentzian of their difference in frequency with the sum of their widths. It is negligible in simple crystals, but its share grows with temperature, and it can dominate in large or soft cells. Both need the modes' widths, and so the cubic part of the energy.

### Polymorph S3

The structure (24 atoms in the primitive cell) is at rest in the potential, and its harmonic constants come from a supercell of 3456 atoms.

#### How anharmonic it is

Six supercells were drawn at each temperature from the harmonic phonons' own distribution of displacements, with zero-point motion and without modes under 0.3 THz. The measure is the rms of the force that the harmonic constants miss, over the rms of the whole force. The test's supercell is smaller than the phonons', and has harmonic constants of its own. Perturbation theory is taken here to be rough where that passes 0.4.

| T (K) | All atoms | O | F | Al | Er |
| --- | --- | --- | --- | --- | --- |
| 100 | 0.189 | 0.168 | 0.189 | 0.198 | 0.212 |
| 300 | 0.245 | 0.181 | 0.268 | 0.246 | 0.292 |
| 600 | 0.336 | 0.234 | 0.355 | 0.319 | 0.434 |

#### Third-order force constants

Each atom of the primitive cell was moved by ±0.03 Å along each axis, together with each atom within 5.02 Å of it, in a supercell of 192 atoms. That took 42,840 supercells. From the force F on a third atom, Φ = −[F(+,+) − F(+,−) − F(−,+) + F(−,−)]/(4h²), where h is the step. The constants were kept for the 28,314 ordered sets of three atoms, the first in the primitive cell, that all lie within that range of one another. They should not depend on the order of the three, and averaging over the orders changed them by 0.44%. They should also sum to zero over any one atom, since moving the whole crystal costs nothing. The cut-off breaks that rule slightly, and restoring it changed them by 0.92%.

#### Widths

A mode decays into two others, or merges with one, at a rate given by the golden rule, and its width is that rate over 2π. The sum runs over a mesh of 270 wave vectors, of which 136 are distinct, with tetrahedra for the conservation of energy. Natural isotopes add a width that doesn't depend on temperature. Widths here are full widths in THz, and a lifetime is τ = 1/(2π × width). These are the optical modes at Γ. The rule fails for a mode that is wider than its frequency, and overstates the isotopes' width in a flat branch. No separate long-range electric term is added to the phonons, so the splitting of longitudinal from transverse optical modes is missing at Γ and rough near it.

| Mode | THz | Width at 100 K | 300 K | 600 K | From isotopes | Lifetime at 300 K (ps) |
| --- | --- | --- | --- | --- | --- | --- |
| 4 | 2.08 | 0.1049 | 0.3640 | 0.7434 | 0.0001 | 0.437 |
| 5 | 2.33 | 0.0934 | 0.3445 | 0.7079 | 0.0002 | 0.462 |
| 6 | 2.83 | 0.0739 | 0.2748 | 0.5663 | 0.0003 | 0.579 |
| 7 | 2.97 | 0.0302 | 0.1317 | 0.2787 | 0.0003 | 1.21 |
| 8 | 3.43 | 0.0334 | 0.1336 | 0.2793 | 0.0005 | 1.19 |
| 9 | 3.77 | 0.0366 | 0.1431 | 0.3003 | 0.0008 | 1.11 |
| 10 | 3.82 | 0.1243 | 0.4009 | 0.8135 | 0.0001 | 0.397 |
| 11 | 4.17 | 0.0503 | 0.1909 | 0.3966 | 0.0000 | 0.834 |
| 12 | 4.55 | 0.0524 | 0.2076 | 0.4372 | 0.0001 | 0.766 |
| 13 | 4.86 | 0.0390 | 0.1613 | 0.3416 | 0.0001 | 0.986 |
| 14 | 5.14 | 0.0833 | 0.2886 | 0.5966 | 0.0001 | 0.551 |
| 15 | 5.16 | 0.0474 | 0.1782 | 0.3721 | 0.0005 | 0.891 |
| 16 | 5.38 | 0.0451 | 0.1676 | 0.3491 | 0.0001 | 0.949 |
| 17 | 5.54 | 0.0278 | 0.1099 | 0.2325 | 0.0000 | 1.45 |
| 18 | 5.99 | 0.0439 | 0.1837 | 0.3896 | 0.0000 | 0.866 |
| 19 | 6.13 | 0.0535 | 0.2002 | 0.4198 | 0.0001 | 0.795 |
| 20 | 6.33 | 0.0978 | 0.3104 | 0.6348 | 0.0001 | 0.513 |
| 21 | 6.56 | 0.0804 | 0.2585 | 0.5310 | 0.0000 | 0.616 |
| 22 | 6.66 | 0.0801 | 0.2718 | 0.5631 | 0.0000 | 0.586 |
| 23 | 6.85 | 0.0606 | 0.2318 | 0.4899 | 0.0000 | 0.686 |
| 24 | 7.05 | 0.0576 | 0.2031 | 0.4233 | 0.0001 | 0.783 |
| 25 | 7.23 | 0.0593 | 0.2138 | 0.4472 | 0.0000 | 0.744 |
| 26 | 7.44 | 0.0729 | 0.2624 | 0.5484 | 0.0000 | 0.606 |
| 27 | 7.97 | 0.0684 | 0.2385 | 0.4972 | 0.0000 | 0.667 |
| 28 | 8.12 | 0.0669 | 0.2485 | 0.5224 | 0.0000 | 0.640 |
| 29 | 8.40 | 0.1011 | 0.3152 | 0.6440 | 0.0000 | 0.505 |
| 30 | 8.83 | 0.0931 | 0.3113 | 0.6464 | 0.0000 | 0.511 |
| 31 | 8.89 | 0.0832 | 0.2649 | 0.5455 | 0.0001 | 0.600 |
| 32 | 9.01 | 0.0920 | 0.2838 | 0.5824 | 0.0001 | 0.561 |
| 33 | 9.31 | 0.0720 | 0.2533 | 0.5316 | 0.0003 | 0.628 |
| 34 | 9.47 | 0.1063 | 0.3223 | 0.6589 | 0.0001 | 0.494 |
| 35 | 9.65 | 0.1081 | 0.3206 | 0.6535 | 0.0001 | 0.496 |
| 36 | 9.72 | 0.0793 | 0.2411 | 0.4946 | 0.0001 | 0.660 |
| 37 | 10.11 | 0.1170 | 0.3374 | 0.6863 | 0.0001 | 0.472 |
| 38 | 10.40 | 0.1045 | 0.2898 | 0.5845 | 0.0002 | 0.549 |
| 39 | 10.59 | 0.1111 | 0.3120 | 0.6310 | 0.0002 | 0.510 |
| 40 | 10.79 | 0.1074 | 0.3304 | 0.6796 | 0.0001 | 0.482 |
| 41 | 11.11 | 0.1154 | 0.3406 | 0.6932 | 0.0000 | 0.467 |
| 42 | 11.51 | 0.1028 | 0.3164 | 0.6511 | 0.0000 | 0.503 |
| 43 | 11.54 | 0.0950 | 0.2671 | 0.5397 | 0.0000 | 0.596 |
| 44 | 11.87 | 0.1357 | 0.3500 | 0.6972 | 0.0002 | 0.454 |
| 45 | 11.97 | 0.1077 | 0.2798 | 0.5578 | 0.0001 | 0.569 |
| 46 | 12.09 | 0.0793 | 0.2282 | 0.4664 | 0.0001 | 0.697 |
| 47 | 12.43 | 0.1377 | 0.3683 | 0.7433 | 0.0001 | 0.432 |
| 48 | 12.55 | 0.1376 | 0.3424 | 0.6793 | 0.0001 | 0.465 |
| 49 | 12.83 | 0.1597 | 0.4112 | 0.8189 | 0.0000 | 0.387 |
| 50 | 13.05 | 0.1344 | 0.3203 | 0.6298 | 0.0002 | 0.497 |
| 51 | 13.32 | 0.1457 | 0.3744 | 0.7489 | 0.0001 | 0.425 |
| 52 | 13.58 | 0.1232 | 0.3076 | 0.6108 | 0.0001 | 0.517 |
| 53 | 13.75 | 0.1414 | 0.3434 | 0.6775 | 0.0001 | 0.463 |
| 54 | 13.85 | 0.1416 | 0.3357 | 0.6602 | 0.0001 | 0.474 |
| 55 | 13.96 | 0.1491 | 0.3602 | 0.7083 | 0.0004 | 0.441 |
| 56 | 14.98 | 0.1424 | 0.3136 | 0.6061 | 0.0003 | 0.507 |
| 57 | 15.04 | 0.1091 | 0.2599 | 0.5125 | 0.0002 | 0.612 |
| 58 | 16.00 | 0.2283 | 0.5423 | 1.0642 | 0.0001 | 0.293 |
| 59 | 16.16 | 0.3175 | 0.6646 | 1.2672 | 0.0001 | 0.239 |
| 60 | 16.46 | 0.2977 | 0.6157 | 1.1748 | 0.0000 | 0.258 |
| 61 | 16.90 | 0.1819 | 0.3796 | 0.7277 | 0.0003 | 0.419 |
| 62 | 17.08 | 0.2018 | 0.4239 | 0.8089 | 0.0001 | 0.375 |
| 63 | 17.32 | 0.1657 | 0.3363 | 0.6406 | 0.0007 | 0.472 |
| 64 | 18.94 | 0.1481 | 0.2857 | 0.5371 | 0.0010 | 0.555 |
| 65 | 19.07 | 0.2144 | 0.4254 | 0.8043 | 0.0015 | 0.373 |
| 66 | 19.60 | 0.2779 | 0.4969 | 0.9129 | 0.0010 | 0.320 |
| 67 | 20.99 | 0.2379 | 0.4249 | 0.7782 | 0.0004 | 0.374 |
| 68 | 21.47 | 0.1957 | 0.3522 | 0.6436 | 0.0000 | 0.452 |
| 69 | 22.95 | 0.1587 | 0.2685 | 0.4814 | 0.0000 | 0.593 |
| 70 | 24.02 | 0.1185 | 0.1924 | 0.3394 | 0.0081 | 0.794 |
| 71 | 25.09 | 0.1269 | 0.1945 | 0.3368 | 0.0243 | 0.727 |
| 72 | 25.98 | 0.1452 | 0.2143 | 0.3653 | 0.0302 | 0.651 |

Over the whole mesh at 300 K, with the branches numbered by frequency and the means weighted by heat capacity:

| Branch | Mean THz | Heat capacity (kJ/(m³ K)) | Mean speed (km/s) | Mean width (THz) | Particle conductivity (mW/(m K)) |
| --- | --- | --- | --- | --- | --- |
| 1 | 1.52 | 51.1 | 1.299 | 0.1701 | 71.6 |
| 2 | 1.87 | 51.0 | 1.493 | 0.1245 | 148.8 |
| 3 | 2.21 | 50.9 | 1.142 | 0.1348 | 91.3 |
| 4 | 2.52 | 50.9 | 0.877 | 0.1451 | 19.6 |
| 5 | 2.81 | 50.7 | 0.786 | 0.1421 | 16.2 |
| 6 | 3.06 | 50.6 | 0.707 | 0.1551 | 13.9 |
| 7 | 3.28 | 50.4 | 0.629 | 0.1712 | 9.5 |
| 8 | 3.53 | 50.2 | 0.628 | 0.2257 | 6.7 |
| 9 | 3.81 | 50.0 | 0.665 | 0.2406 | 6.4 |
| 10 | 4.09 | 49.8 | 0.697 | 0.3109 | 5.4 |
| 11 | 4.33 | 49.6 | 0.659 | 0.2642 | 5.3 |
| 12 | 4.67 | 49.2 | 0.576 | 0.2613 | 4.2 |
| 13 | 4.87 | 49.1 | 0.602 | 0.2474 | 5.8 |
| 14 | 5.06 | 48.9 | 0.661 | 0.2301 | 7.1 |
| 15 | 5.27 | 48.6 | 0.618 | 0.2067 | 6.9 |
| 16 | 5.48 | 48.4 | 0.522 | 0.1965 | 4.6 |
| 17 | 5.68 | 48.2 | 0.547 | 0.1927 | 5.2 |
| 18 | 5.89 | 47.9 | 0.602 | 0.1884 | 6.0 |
| 19 | 6.12 | 47.6 | 0.622 | 0.2110 | 5.9 |
| 20 | 6.32 | 47.4 | 0.462 | 0.2192 | 3.1 |
| 21 | 6.49 | 47.2 | 0.456 | 0.2490 | 2.6 |
| 22 | 6.73 | 46.9 | 0.537 | 0.2278 | 3.8 |
| 23 | 6.94 | 46.6 | 0.514 | 0.2472 | 3.1 |
| 24 | 7.16 | 46.3 | 0.562 | 0.2268 | 4.0 |
| 25 | 7.37 | 46.0 | 0.506 | 0.2360 | 3.3 |
| 26 | 7.61 | 45.7 | 0.571 | 0.2146 | 4.6 |
| 27 | 7.87 | 45.3 | 0.665 | 0.2412 | 5.2 |
| 28 | 8.14 | 44.9 | 0.571 | 0.2571 | 3.7 |
| 29 | 8.36 | 44.5 | 0.554 | 0.2543 | 3.7 |
| 30 | 8.60 | 44.2 | 0.524 | 0.2605 | 2.9 |
| 31 | 8.83 | 43.8 | 0.473 | 0.2904 | 2.3 |
| 32 | 9.02 | 43.5 | 0.527 | 0.2841 | 2.7 |
| 33 | 9.22 | 43.2 | 0.516 | 0.2670 | 2.8 |
| 34 | 9.41 | 42.9 | 0.515 | 0.3002 | 2.4 |
| 35 | 9.54 | 42.6 | 0.511 | 0.2807 | 2.5 |
| 36 | 9.75 | 42.3 | 0.536 | 0.2893 | 2.6 |
| 37 | 10.00 | 41.9 | 0.513 | 0.3151 | 2.1 |
| 38 | 10.30 | 41.3 | 0.549 | 0.3134 | 2.6 |
| 39 | 10.54 | 40.9 | 0.531 | 0.3080 | 2.4 |
| 40 | 10.82 | 40.4 | 0.491 | 0.3253 | 1.9 |
| 41 | 11.08 | 40.0 | 0.570 | 0.3220 | 2.6 |
| 42 | 11.34 | 39.5 | 0.581 | 0.3178 | 2.9 |
| 43 | 11.57 | 39.1 | 0.522 | 0.3148 | 2.2 |
| 44 | 11.81 | 38.6 | 0.518 | 0.3147 | 2.1 |
| 45 | 12.01 | 38.3 | 0.452 | 0.3030 | 1.7 |
| 46 | 12.19 | 37.9 | 0.437 | 0.3113 | 1.5 |
| 47 | 12.46 | 37.4 | 0.479 | 0.3205 | 1.7 |
| 48 | 12.67 | 37.0 | 0.514 | 0.3331 | 1.9 |
| 49 | 12.89 | 36.6 | 0.509 | 0.3276 | 1.8 |
| 50 | 13.13 | 36.2 | 0.612 | 0.3470 | 2.5 |
| 51 | 13.44 | 35.6 | 0.676 | 0.3545 | 2.8 |
| 52 | 13.70 | 35.1 | 0.640 | 0.3603 | 2.4 |
| 53 | 13.92 | 34.7 | 0.602 | 0.3695 | 2.2 |
| 54 | 14.21 | 34.1 | 0.736 | 0.3509 | 3.3 |
| 55 | 14.58 | 33.4 | 0.771 | 0.3242 | 4.9 |
| 56 | 14.98 | 32.6 | 0.637 | 0.3475 | 2.5 |
| 57 | 15.30 | 32.0 | 0.439 | 0.3841 | 1.0 |
| 58 | 15.83 | 31.0 | 0.543 | 0.5631 | 1.0 |
| 59 | 16.22 | 30.3 | 0.668 | 0.5811 | 1.5 |
| 60 | 16.75 | 29.3 | 0.767 | 0.5818 | 1.9 |
| 61 | 17.18 | 28.5 | 0.608 | 0.4129 | 1.6 |
| 62 | 17.58 | 27.7 | 0.763 | 0.4152 | 2.5 |
| 63 | 18.03 | 26.9 | 0.975 | 0.4526 | 4.2 |
| 64 | 18.65 | 25.8 | 0.710 | 0.3709 | 2.2 |
| 65 | 19.13 | 24.9 | 0.742 | 0.3902 | 2.1 |
| 66 | 19.76 | 23.8 | 0.629 | 0.3697 | 1.6 |
| 67 | 20.78 | 22.1 | 0.787 | 0.3744 | 2.4 |
| 68 | 22.05 | 20.0 | 1.095 | 0.3916 | 4.6 |
| 69 | 23.28 | 18.1 | 0.482 | 0.2771 | 1.3 |
| 70 | 24.21 | 16.8 | 0.514 | 0.2052 | 1.4 |
| 71 | 25.15 | 15.5 | 0.491 | 0.2276 | 1.1 |
| 72 | 26.20 | 14.1 | 1.309 | 0.2570 | 7.1 |

The heat capacity comes to 2.84 MJ/(m³ K), and the last column to 0.582 W/(m K). The mean mode moves at 0.64 km/s and has a width of 0.28 THz, against a mean spacing between branches of 27.31/72 = 0.38 THz. Weighted by the particle conductivity, the median speed is 1.76 km/s, the median lifetime 1.4 ps and the median mean free path 2.0 nm.

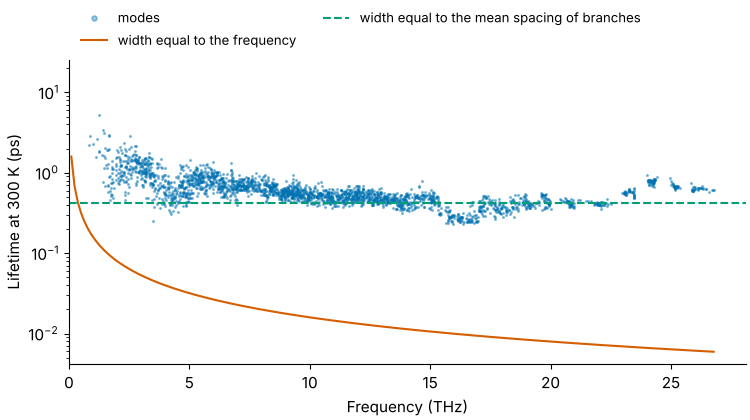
The lifetimes at 300 K of 2,500 modes of S3, picked at random from the mesh's distinct wave vectors. Modes below the dashed line overlap their neighbours, as do some above it where branches crowd. Below the solid line a mode would hardly oscillate, and none of those drawn lies there.

#### The conductivity

Conductivities are in W/(m K). x, y and z are the Cartesian axes in which the conventional cell's unit vectors are a = (1.000, 0.000, 0.000), b = (0.034, 0.999, 0.000), c = (0.265, 0.134, 0.955).

| T (K) | xx | yy | zz | yz | xz | xy | Mean as particles | Mean between branches | Mean in total | Width ÷ frequency, capped at 100%, mean by heat capacity |
| --- | --- | --- | --- | --- | --- | --- | --- | --- | --- | --- |
| 50 | 4.053 | 4.378 | 3.373 | −0.262 | 0.000 | −0.563 | 3.914 | 0.021 | 3.935 | 0.6% |
| 100 | 1.850 | 1.911 | 1.547 | −0.128 | 0.020 | −0.160 | 1.642 | 0.127 | 1.769 | 1.4% |
| 150 | 1.422 | 1.412 | 1.220 | −0.102 | 0.017 | −0.072 | 1.085 | 0.266 | 1.351 | 2.0% |
| 200 | 1.284 | 1.242 | 1.134 | −0.093 | 0.017 | −0.036 | 0.830 | 0.390 | 1.220 | 2.6% |
| 300 | 1.196 | 1.133 | 1.105 | −0.082 | 0.019 | −0.004 | 0.582 | 0.563 | 1.145 | 3.7% |
| 400 | 1.162 | 1.098 | 1.105 | −0.075 | 0.022 | 0.010 | 0.453 | 0.669 | 1.122 | 4.8% |
| 500 | 1.139 | 1.082 | 1.106 | −0.069 | 0.024 | 0.018 | 0.371 | 0.738 | 1.109 | 6.0% |
| 600 | 1.122 | 1.073 | 1.105 | −0.064 | 0.025 | 0.022 | 0.315 | 0.785 | 1.100 | 7.1% |
| 750 | 1.102 | 1.066 | 1.101 | −0.058 | 0.026 | 0.026 | 0.256 | 0.834 | 1.090 | 8.8% |
| 900 | 1.087 | 1.062 | 1.097 | −0.053 | 0.026 | 0.028 | 0.215 | 0.867 | 1.082 | 10.5% |

At 300 K the principal values are 1.03, 1.18 and 1.22, and the terms between branches give 49% of the mean. From 300 to 600 K the mean goes as T to the power −0.06, where particles with a classical heat capacity would give −1. The value at 50 K hangs on few modes, and is the least sure.

With the heat capacity C, the mean conductivity gives the diffusivity κ/C, which sets how fast a change of temperature spreads, and the effusivity √(κC), which sets how much heat a surface takes up.

| T (K) | κ (W/(m K)) | C (MJ/(m³ K)) | Diffusivity (mm²/s) | Effusivity (W √s/(m² K)) |
| --- | --- | --- | --- | --- |
| 100 | 1.77 | 1.12 | 1.57 | 1410 |
| 300 | 1.14 | 2.84 | 0.403 | 1800 |
| 600 | 1.10 | 3.44 | 0.320 | 1940 |

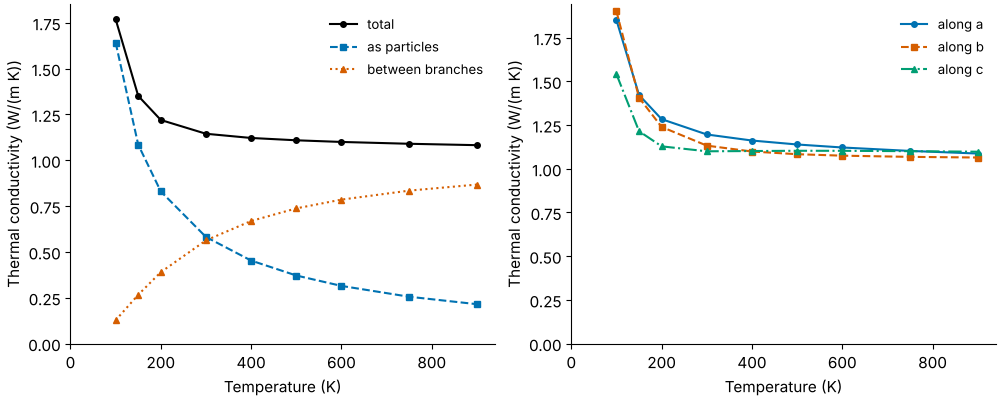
The lattice's thermal conductivity of S3, from the first run (on a mesh, with Lorentzian lines), as the mean over directions with its two parts (left), and in total along the conventional cell's axes (right).

#### Which phonons carry it

| Frequency (THz) | Particle conductivity at 300 K (mW/(m K)) |
| --- | --- |
| 0.00 to 1.37 | 181.2 |
| 1.37 to 2.74 | 155.1 |
| 2.74 to 4.11 | 51.4 |
| 4.11 to 5.48 | 33.5 |
| 5.48 to 6.85 | 28.9 |
| 6.85 to 8.22 | 23.2 |
| 8.22 to 9.59 | 18.9 |
| 9.59 to 10.95 | 13.2 |
| 10.95 to 12.32 | 12.5 |
| 12.32 to 13.69 | 12.0 |
| 13.69 to 15.06 | 13.8 |
| 15.06 to 16.43 | 3.7 |
| 16.43 to 17.80 | 6.3 |
| 17.80 to 19.17 | 7.3 |
| 19.17 to 20.54 | 2.8 |
| 20.54 to 21.91 | 3.8 |
| 21.91 to 23.28 | 3.9 |
| 23.28 to 24.65 | 1.8 |
| 24.65 to 26.02 | 1.9 |
| 26.02 to 27.39 | 6.4 |

| Mean free path up to (nm) | Share of the particle conductivity |
| --- | --- |
| 0.24 | 3.0% |
| 0.48 | 18.4% |
| 0.96 | 35.9% |
| 1.9 | 49.1% |
| 3.9 | 57.7% |
| 7.7 | 68.2% |
| 15 | 81.3% |
| 31 | 92.7% |

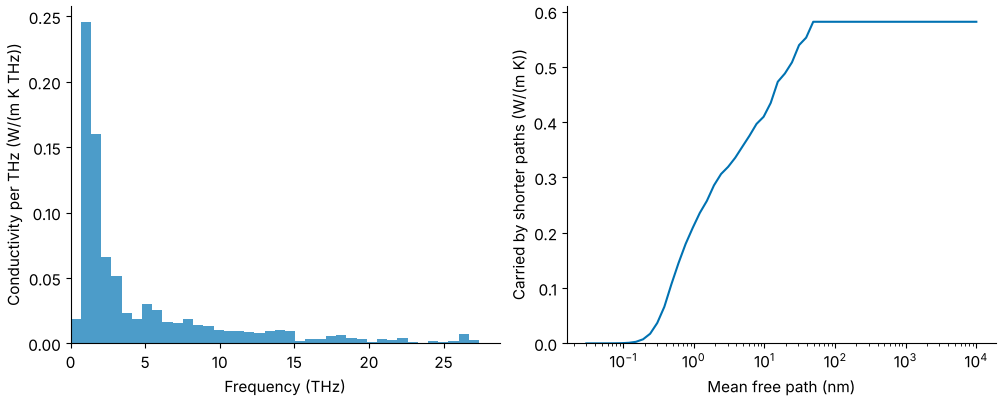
Which phonons of S3 carry the particle part of the conductivity at 300 K, by frequency (left) and accumulated over mean free path (right). Half of it comes from under 2.0 THz, and half from paths shorter than 2.0 nm.

Walls a distance L apart add a rate of about v/L to each mode. This is the mean conductivity with them, taking the terms between branches as unchanged, beside that of an isotopically pure crystal.

| T (K) | Large crystal | L = 10 nm | L = 30 nm | L = 100 nm | L = 1,000 nm | No isotopes |
| --- | --- | --- | --- | --- | --- | --- |
| 100 | 1.77 | 0.772 | 1.07 | 1.37 | 1.70 | 1.77 |
| 300 | 1.14 | 0.972 | 1.05 | 1.11 | 1.14 | 1.15 |
| 600 | 1.10 | 1.04 | 1.07 | 1.09 | 1.10 | 1.10 |

#### Convergence

At 300 K, as means over directions in W/(m K):

| Run | Wave vectors | Range of the constants (Å) | As particles | Between branches | Total |
| --- | --- | --- | --- | --- | --- |
| Main | 270 | 5.02 | 0.582 | 0.563 | 1.145 |
| Coarser mesh | 96 | 5.02 | 0.476 | 0.564 | 1.040 |
| Coarser mesh and shorter range | 96 | 4.12 | 0.513 | 0.554 | 1.067 |

The runs' differences give an error bar on the mean at 300 K. Where the finer mesh gives more, what a mesh misses is taken to go as its spacing.

| Source | Arithmetic | Change (W/(m K)) |
| --- | --- | --- |
| Mesh, carried on to an endless one | (1.145 − 1.040)/(∛(270/96) − 1) | 0.255 |
| Range of the constants | 1.067 − 1.040 | 0.027 |

The root of the sum of their squares is 0.256 W/(m K).

A finite mesh misses the longest sound waves, and relaxation times treat collisions that keep the crystal momentum as if they resisted the flow. Both tend to make the value too low, and leaving out four-phonon scattering and defects makes it too high.

### The polymorph's values

At 300 K the mean is 1.1 ± 0.3 W/(m K). That bar is the mean's alone, and covers the mesh and the range of the third-order constants, but those constants weren't tested against DFT for S3. It doesn't cover the harmonic supercell's size, four-phonon scattering, the shift of frequencies with temperature or defects, which may matter more.

At 300 K S3 conducts 1.20, 1.13 and 1.10 W/(m K) along its conventional axes a, b and c. Half of its particle part comes from mean free paths under 2.0 nm, and grains of 30 nm would bring the mean down to 1.05 W/(m K).

For Er in S3 43% of the rms force isn't harmonic at 600 K, so that element's motion is rough from there. No separate long-range electric term is added to the phonons, so the splitting of longitudinal from transverse optical modes is missing at Γ and rough near it. The values are for a perfect crystal, and assume that the phase survives at each temperature.



## Inelastic neutron scattering of polymorph S3

The phonons here are calculated in the learned interatomic potential that was used for the structure search.

A neutron that creates a phonon loses that phonon's energy, so the scattering at each momentum transfer Q maps the spectrum. For one mode of angular frequency ω and eigenvector e, the strength is |Σ b·exp(−Q·U·Q/2)·(Q·e)/√m|²·(n + 1)·ħ/(2ω). Σ runs over the primitive cell's N atoms, b is the natural element's coherent scattering length in pymatgen's table, U the atom's mean square displacement, m its mass and n the mode's occupation. The dynamical matrix is taken at Q with the atoms' positions in its phases, so e already holds the phase factor through which the atoms interfere. S(Q, E) is the sum of the strengths in an energy bin, averaged over the directions of Q, and divided by N and by the bin's width. Modes under 0.1 THz are left out.

### Polymorph S3

The phonons are the learned potential's, from a supercell of 3456 atoms. In each of 40 shells of Q, 0.25 1/Å thick, 100 vectors were drawn at random. The table gives S(Q, E) in thousandths of fm² per meV and atom, averaged over ranges of Q in 1/Å. Empty rows are skipped. Below the optical modes the scattering comes from few of the vectors, and is the least sure. Warming fills the low modes, but its thermal factor also weakens every one-phonon line, so the warm spectrum can lie under the cold one at high energies.

| Energy (meV) | 20 K, Q 0 to 2 | 20 K, Q 2 to 4 | 20 K, Q 4 to 6 | 20 K, Q 6 to 8 | 20 K, Q 8 to 10 | 300 K, Q 2 to 10 |
| --- | --- | --- | --- | --- | --- | --- |
| 0.0 to 2.6 | 0.2 | 0.4 | 8.3 | 8.4 | 12.8 | 59.6 |
| 2.6 to 5.2 | 0.4 | 5.0 | 16.5 | 27.9 | 43.8 | 109.7 |
| 5.2 to 7.8 | 1.1 | 16.2 | 34.0 | 59.2 | 102.6 | 167.1 |
| 7.8 to 10.4 | 1.2 | 17.8 | 41.4 | 74.8 | 118.8 | 154.5 |
| 10.4 to 13.1 | 1.1 | 16.0 | 38.2 | 68.6 | 104.6 | 115.1 |
| 13.1 to 15.7 | 1.1 | 15.6 | 39.9 | 69.0 | 106.0 | 98.5 |
| 15.7 to 18.3 | 0.8 | 15.1 | 36.8 | 63.4 | 95.5 | 77.9 |
| 18.3 to 20.9 | 1.1 | 19.5 | 47.9 | 83.4 | 111.5 | 86.9 |
| 20.9 to 23.5 | 1.2 | 19.8 | 49.4 | 84.4 | 118.6 | 85.1 |
| 23.5 to 26.1 | 1.3 | 18.5 | 48.4 | 84.1 | 120.9 | 79.9 |
| 26.1 to 28.7 | 1.4 | 17.0 | 42.6 | 75.6 | 112.4 | 69.5 |
| 28.7 to 31.3 | 1.2 | 14.5 | 38.5 | 63.4 | 95.6 | 58.1 |
| 31.3 to 33.9 | 1.1 | 12.4 | 31.2 | 55.6 | 79.5 | 46.9 |
| 33.9 to 36.6 | 1.2 | 12.8 | 30.8 | 55.5 | 78.7 | 45.1 |
| 36.6 to 39.2 | 1.7 | 14.1 | 36.6 | 66.3 | 98.0 | 52.5 |
| 39.2 to 41.8 | 1.6 | 10.6 | 27.8 | 50.1 | 76.3 | 39.8 |
| 41.8 to 44.4 | 1.3 | 7.9 | 21.1 | 38.2 | 56.9 | 29.2 |
| 44.4 to 47.0 | 1.4 | 7.6 | 21.0 | 37.2 | 56.0 | 27.8 |
| 47.0 to 49.6 | 1.4 | 8.5 | 22.6 | 43.7 | 62.9 | 31.4 |
| 49.6 to 52.2 | 1.5 | 7.8 | 21.0 | 38.3 | 59.2 | 28.2 |
| 52.2 to 54.8 | 1.5 | 6.5 | 18.6 | 35.1 | 50.9 | 24.6 |
| 54.8 to 57.4 | 1.3 | 5.8 | 16.5 | 29.5 | 44.4 | 21.1 |
| 57.4 to 60.0 | 1.0 | 4.6 | 12.1 | 23.2 | 34.4 | 16.1 |
| 60.0 to 62.7 | 0.9 | 3.9 | 11.0 | 20.6 | 30.7 | 14.3 |
| 62.7 to 65.3 | 0.6 | 2.6 | 7.6 | 14.0 | 19.9 | 9.5 |
| 65.3 to 67.9 | 0.8 | 3.0 | 8.5 | 14.8 | 23.7 | 10.7 |
| 67.9 to 70.5 | 0.6 | 2.3 | 6.4 | 12.1 | 17.3 | 8.1 |
| 70.5 to 73.1 | 0.7 | 2.9 | 7.9 | 13.6 | 21.1 | 9.6 |
| 73.1 to 75.7 | 0.5 | 2.4 | 5.8 | 10.7 | 15.9 | 7.4 |
| 75.7 to 78.3 | 0.4 | 2.1 | 5.2 | 9.6 | 15.0 | 6.7 |
| 78.3 to 80.9 | 0.4 | 1.4 | 4.2 | 7.8 | 11.9 | 5.4 |
| 80.9 to 83.5 | 0.4 | 1.7 | 4.4 | 8.2 | 13.2 | 5.8 |
| 83.5 to 86.2 | 0.2 | 1.1 | 2.6 | 4.9 | 8.1 | 3.5 |
| 86.2 to 88.8 | 0.1 | 0.6 | 1.4 | 3.0 | 3.8 | 1.9 |
| 88.8 to 91.4 | 0.2 | 1.0 | 2.4 | 4.3 | 6.7 | 3.0 |
| 91.4 to 94.0 | 0.1 | 0.7 | 1.6 | 2.9 | 4.8 | 2.1 |
| 94.0 to 96.6 | 0.3 | 1.0 | 2.5 | 4.4 | 6.9 | 3.1 |
| 96.6 to 99.2 | 0.2 | 1.0 | 2.2 | 4.5 | 7.0 | 3.1 |
| 99.2 to 101.8 | 0.3 | 1.8 | 4.2 | 7.6 | 11.5 | 5.3 |
| 101.8 to 104.4 | 0.2 | 1.4 | 3.1 | 6.0 | 9.4 | 4.2 |
| 104.4 to 107.0 | 0.1 | 0.6 | 1.4 | 2.7 | 4.5 | 1.9 |
| 107.0 to 109.7 | 0.2 | 1.0 | 2.4 | 5.0 | 8.3 | 3.6 |
| 109.7 to 112.3 | 0.0 | 0.4 | 0.6 | 1.4 | 2.3 | 1.0 |
| 112.3 to 114.9 | 0.0 | 0.0 | 0.1 | 0.1 | 0.2 | 0.1 |

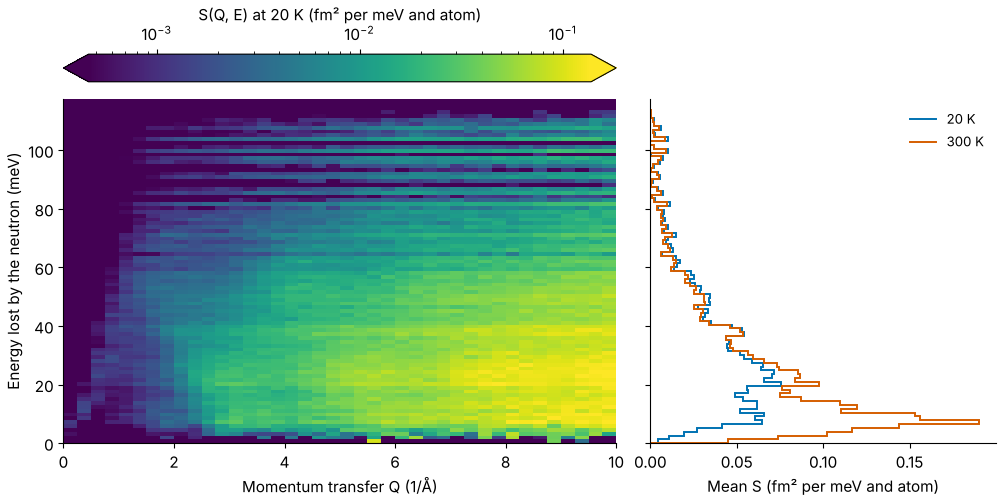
The coherent one-phonon scattering by a powder of S3 at 20 K (left, on a logarithmic scale), and its mean over Q from 2 to 10 1/Å at two temperatures (right). The speckle comes from sampling 100 vectors in each shell of Q.

These are the peaks of the mean spectrum at 20 K. A peak is a bin, 1.31 meV wide, that stands over three combined standard errors above the dip between it and any higher one. The search starts after the first bin that lies wholly above 0.1 THz, and at most the ten highest are listed.

| Energy (meV) | THz | S (fm² per meV and atom) | Standard error of S over ten batches of directions |
| --- | --- | --- | --- |
| 9.8 | 2.37 | 0.0657 | ±0.0019 |
| 12.4 | 3.00 | 0.0619 | ±0.0011 |
| 20.2 | 4.89 | 0.0754 | ±0.0013 |
| 24.1 | 5.84 | 0.0718 | ±0.0011 |
| 37.2 | 9.00 | 0.0544 | ±0.0014 |
| 45.0 | 10.89 | 0.0332 | ±0.0005 |
| 47.6 | 11.52 | 0.0347 | ±0.0009 |
| 56.8 | 13.73 | 0.0251 | ±0.0003 |
| 62.0 | 14.99 | 0.0174 | ±0.0005 |
| 71.1 | 17.20 | 0.0146 | ±0.0004 |

### Limits

As a test, six supercells were drawn from the harmonic phonons' own distribution of displacements, with zero-point motion. This is the rms force that the harmonic constants miss in them, as a share of the whole, at the first of 100, 300 and 600 K where it passes 40%. The test's supercell is smaller than the phonons', and has harmonic constants of its own. A large share need not shift an element's mean frequency much.

| T (K) | All atoms of S3 | O | F | Al | Er |
| --- | --- | --- | --- | --- | --- |
| 600 | 34% | 23% | 36% | 32% | 43% |

The bars cover the sampling alone. Incoherent scattering, absorption, scattering by several phonons and the modes' widths are left out, as is which Q and E an instrument can reach. For Er in S3 43% of the rms force isn't harmonic at 600 K, so that element's motion is rough from there. No separate long-range electric term is added to the phonons, so the splitting of longitudinal from transverse optical modes is missing at Γ and rough near it.

## Powder patterns and thermal motion of polymorph S3

DFT here is VASP in r²SCAN+rVV10.

The phonons here are calculated in the learned interatomic potential that was used for the structure search.

A powder pattern is how a laboratory would recognise the phase. The lines' places follow from the cell by Bragg's law, λ = 2d sin θ, and their strengths from the structure factor F = Σ f·exp(−2π² g·U·g)·exp(2πi g·r), summed over the atoms. Here g is the reciprocal vector of length 1/d, r an atom's place, U its tensor of mean square displacements, and f its scattering strength. For X-rays f starts at the atomic number and falls with sin θ/λ, and for neutrons it's a fixed length, which doesn't grow with the atomic number. Both come from standard tables for neutral, natural atoms. The wavelength is set to λ = 1.5406 Å (copper Kα₁) throughout.

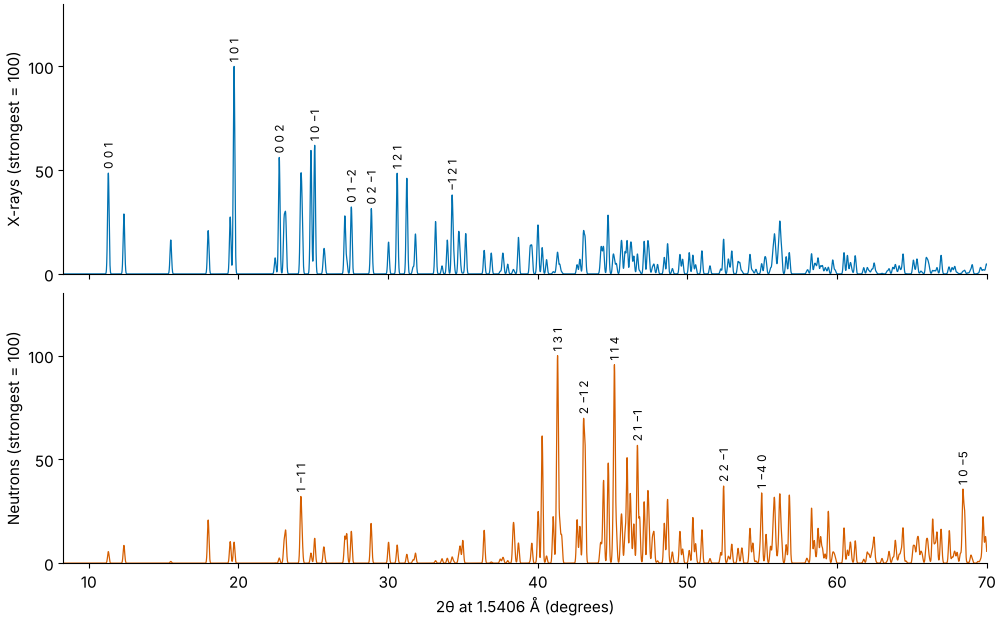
The calculated powder pattern of S3, for X-rays (top) and neutrons (bottom). Lines are given a full width of 0.12°, and some strong peaks are labelled, in the conventional cell of S3, by the reflection that adds the most at their top.

### Polymorph S3

DFT's static cell, in P1, has a = 4.704, b = 7.224 and c = 8.138 Å, with α = 81.9°, β = 74.6° and γ = 88.0°. The thermal strain comes from the learned potential's phonons in twelve strained cells. To first order it is the elastic compliance times Σ E·γ/V, where E is a mode's energy with its zero-point part, γ its Grüneisen tensor and V the volume. At 300 K that gives 0.72%, 0.31% and 0.93% along a, b and c. The cell then has a = 4.738, b = 7.246 and c = 8.214 Å, with α = 81.2°, β = 74.3° and γ = 87.9°, which is 1.6% larger in volume. The fractional coordinates are left as DFT's.

#### Thermal motion

An atom of mass m has U = Σ E·e·e*/(m·ω²), averaged over the mesh's wave vectors and summed over the branches, where E is a mode's energy with its zero-point part and e the atom's part of its eigenvector. These come from the learned potential's harmonic phonons, on a mesh of 12×8×8. A finite mesh misses a little of the longest waves' motion. At 300 K the distinct sites have the following, in Å², with B = 8π²U for the mean.

| Element and Wyckoff letter | x | y | z | Least U | Middle | Greatest | Mean U | B |
| --- | --- | --- | --- | --- | --- | --- | --- | --- |
| O a | 0.3529 | 0.3622 | 0.9692 | 0.0051 | 0.0052 | 0.0080 | 0.0061 | 0.48 |
| O a | 0.1107 | 0.3420 | 0.3289 | 0.0045 | 0.0057 | 0.0106 | 0.0069 | 0.55 |
| O a | 0.9422 | 0.0785 | 0.1539 | 0.0041 | 0.0061 | 0.0082 | 0.0061 | 0.48 |
| O a | 0.7899 | 0.5433 | 0.0596 | 0.0050 | 0.0056 | 0.0088 | 0.0065 | 0.51 |
| F a | 0.3087 | 0.9610 | 0.3459 | 0.0055 | 0.0069 | 0.0109 | 0.0078 | 0.61 |
| F a | 0.1819 | 0.6928 | 0.1660 | 0.0059 | 0.0087 | 0.0163 | 0.0103 | 0.81 |
| F a | 0.4523 | 0.6340 | 0.4191 | 0.0055 | 0.0105 | 0.0228 | 0.0129 | 1.02 |
| F a | 0.0491 | 0.9103 | 0.8934 | 0.0057 | 0.0071 | 0.0091 | 0.0073 | 0.57 |
| F a | 0.0098 | 0.0899 | 0.5857 | 0.0051 | 0.0070 | 0.0082 | 0.0068 | 0.54 |
| F a | 0.6877 | 0.4441 | 0.6487 | 0.0060 | 0.0092 | 0.0180 | 0.0111 | 0.87 |
| F a | 0.4131 | 0.1289 | 0.7297 | 0.0053 | 0.0073 | 0.0080 | 0.0069 | 0.54 |
| F a | 0.5546 | 0.7147 | 0.8119 | 0.0049 | 0.0106 | 0.0131 | 0.0095 | 0.75 |
| F a | 0.0796 | 0.6058 | 0.7164 | 0.0067 | 0.0090 | 0.0155 | 0.0104 | 0.82 |
| F a | 0.7828 | 0.8736 | 0.4513 | 0.0054 | 0.0107 | 0.0131 | 0.0097 | 0.77 |
| F a | 0.4960 | 0.9986 | 0.0031 | 0.0046 | 0.0099 | 0.0127 | 0.0091 | 0.71 |
| F a | 0.5984 | 0.1986 | 0.4282 | 0.0051 | 0.0082 | 0.0201 | 0.0111 | 0.88 |
| F a | 0.9420 | 0.2772 | 0.8446 | 0.0048 | 0.0075 | 0.0093 | 0.0072 | 0.57 |
| Al a | 0.6975 | 0.4848 | 0.8684 | 0.0044 | 0.0048 | 0.0058 | 0.0050 | 0.39 |
| Al a | 0.9670 | 0.1074 | 0.3609 | 0.0042 | 0.0050 | 0.0054 | 0.0049 | 0.39 |
| Al a | 0.2021 | 0.1308 | 0.9527 | 0.0041 | 0.0045 | 0.0060 | 0.0049 | 0.38 |
| Al a | 0.1041 | 0.4673 | 0.1309 | 0.0041 | 0.0046 | 0.0072 | 0.0053 | 0.42 |
| Er a | 0.2540 | 0.3724 | 0.5562 | 0.0037 | 0.0047 | 0.0080 | 0.0054 | 0.43 |
| Er a | 0.6923 | 0.8189 | 0.1652 | 0.0040 | 0.0049 | 0.0065 | 0.0051 | 0.41 |
| Er a | 0.3338 | 0.8628 | 0.6280 | 0.0045 | 0.0049 | 0.0075 | 0.0056 | 0.44 |

| T (K) | Mean U of O | Mean U of F | Mean U of Al | Mean U of Er |
| --- | --- | --- | --- | --- |
| 0 | 0.0028 | 0.0035 | 0.0019 | 0.0010 |
| 100 | 0.0034 | 0.0045 | 0.0025 | 0.0020 |
| 200 | 0.0048 | 0.0067 | 0.0037 | 0.0037 |
| 300 | 0.0064 | 0.0092 | 0.0050 | 0.0054 |
| 400 | 0.0081 | 0.0119 | 0.0064 | 0.0072 |
| 600 | 0.0117 | 0.0175 | 0.0093 | 0.0107 |
| 900 | 0.0172 | 0.0259 | 0.0138 | 0.0160 |

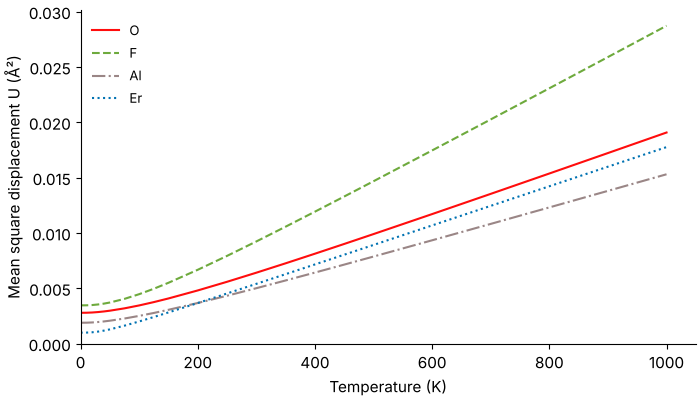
The harmonic mean square displacement along one direction in S3, averaged over directions and over each element's atoms. What remains at 0 K is zero-point motion.

#### The strongest X-ray line, worked through

For 1 0 1, d = 4.5012 Å, so 2θ = 19.71° and sin θ/λ = 0.1111 per Å. Each element's sum is over its atoms in the calculated cell of 24, and holds their phases and thermal factors.

| Element | f (electrons) | Sum, real part | Imaginary part |
| --- | --- | --- | --- |
| O | 7.09 | 0.044 | 1.018 |
| F | 8.15 | −0.304 | −0.038 |
| Al | 10.95 | −0.726 | 2.290 |
| Er | 63.09 | 1.953 | −1.935 |

Adding f times each sum gives |F| = 144.6 electrons. The line's strength is |F|² times the number of equivalent reflections, 2, times the Lorentz and polarisation factor (1 + cos²2θ)/(sin²θ·cos θ) = 65.4. Neutrons have the same form without the factor 1 + cos²2θ.

#### Lines

From 2θ = 3.1° to 70°, 223 distinct reflections reach 1% of the strongest for X-rays or for neutrons. These are the 150 strongest. Reflections that overlap are listed apart.

| h k l | d (Å) | 2θ (°) | Equivalents | X-ray F (electrons) | X-ray strength (strongest = 100) | Neutron F (fm) | Neutron strength (strongest = 100) |
| --- | --- | --- | --- | --- | --- | --- | --- |
| 0 0 1 | 7.8192 | 11.31 | 2 | 57.2 | 48.6 | 4.9 | 6.1 |
| 0 1 0 | 7.1617 | 12.35 | 2 | 48.2 | 28.9 | 6.6 | 9.3 |
| 0 1 1 | 5.7199 | 15.48 | 2 | 45.6 | 16.3 | 2.6 | 0.9 |
| 0 1 −1 | 4.9301 | 17.98 | 2 | 60.1 | 20.9 | 14.9 | 22.8 |
| 1 0 0 | 4.5602 | 19.45 | 2 | 74.7 | 27.4 | 11.4 | 11.4 |
| 1 0 1 | 4.5012 | 19.71 | 2 | 144.6 | 100.0 | 11.3 | 11.0 |
| 1 1 1 | 3.9569 | 22.45 | 2 | 46.1 | 7.7 | 1.4 | 0.1 |
| 0 0 2 | 3.9096 | 22.73 | 2 | 125.6 | 56.1 | 6.5 | 2.7 |
| 1 −1 0 | 3.8553 | 23.05 | 2 | 84.0 | 24.4 | 12.8 | 10.4 |
| 1 1 0 | 3.8379 | 23.16 | 2 | 87.6 | 26.3 | 16.0 | 16.1 |
| 1 −1 1 | 3.6802 | 24.16 | 2 | 112.5 | 39.6 | 23.4 | 31.7 |
| 0 1 2 | 3.6676 | 24.25 | 2 | 92.7 | 26.7 | 14.3 | 11.8 |
| 0 2 0 | 3.5809 | 24.84 | 2 | 141.9 | 59.4 | 9.8 | 5.3 |
| 1 0 −1 | 3.5459 | 25.09 | 2 | 146.4 | 61.9 | 15.6 | 13.1 |
| 1 0 2 | 3.4640 | 25.70 | 2 | 56.1 | 8.7 | 12.1 | 7.5 |
| 0 2 1 | 3.4551 | 25.76 | 2 | 48.9 | 6.5 | 6.6 | 2.2 |
| 1 1 2 | 3.2869 | 27.11 | 2 | 106.3 | 27.7 | 17.2 | 13.6 |
| −1 1 1 | 3.2715 | 27.24 | 2 | 51.4 | 6.4 | 18.1 | 15.0 |
| 0 1 −2 | 3.2360 | 27.54 | 2 | 116.6 | 32.3 | 19.3 | 16.8 |
| 1 1 −1 | 3.0916 | 28.86 | 2 | 88.0 | 16.6 | 21.3 | 18.7 |
| 0 2 −1 | 3.0872 | 28.90 | 2 | 90.7 | 17.6 | 8.6 | 3.0 |
| 1 −1 2 | 2.9734 | 30.03 | 2 | 88.1 | 15.3 | 17.0 | 11.0 |
| 1 2 1 | 2.9188 | 30.60 | 2 | 159.9 | 48.5 | 16.1 | 9.5 |
| 0 2 2 | 2.8600 | 31.25 | 2 | 159.4 | 46.0 | 11.5 | 4.7 |
| 1 2 0 | 2.8095 | 31.83 | 2 | 105.0 | 19.2 | 12.4 | 5.3 |
| 1 −2 1 | 2.6987 | 33.17 | 2 | 125.8 | 25.2 | 6.4 | 1.3 |
| 1 0 −2 | 2.6381 | 33.95 | 2 | 103.8 | 16.3 | 9.2 | 2.6 |
| −1 2 1 | 2.6141 | 34.28 | 2 | 157.8 | 36.9 | 10.3 | 3.2 |
| 0 0 3 | 2.6064 | 34.38 | 2 | 77.2 | 8.8 | 5.3 | 0.8 |
| 1 0 3 | 2.5817 | 34.72 | 2 | 116.1 | 19.4 | 11.3 | 3.7 |
| 0 1 3 | 2.5748 | 34.82 | 2 | 63.5 | 5.8 | 16.9 | 8.3 |
| −1 1 2 | 2.5624 | 34.99 | 2 | 16.3 | 0.4 | 20.4 | 12.0 |
| 1 1 3 | 2.5485 | 35.19 | 2 | 117.7 | 19.4 | 1.3 | 0.1 |
| 0 2 −2 | 2.4651 | 36.42 | 2 | 93.4 | 11.3 | 25.5 | 17.3 |
| 1 2 −1 | 2.4346 | 36.89 | 2 | 89.2 | 10.1 | 4.9 | 0.6 |
| 0 3 0 | 2.3872 | 37.65 | 2 | 77.9 | 7.3 | 8.4 | 1.8 |
| 1 −2 2 | 2.3449 | 38.36 | 2 | 40.2 | 1.9 | 26.0 | 16.5 |
| 0 1 −3 | 2.3404 | 38.43 | 2 | 25.6 | 0.8 | 21.8 | 11.5 |
| 1 −1 3 | 2.3244 | 38.71 | 2 | 124.5 | 17.6 | 21.1 | 10.6 |
| 2 0 0 | 2.2801 | 39.49 | 2 | 105.8 | 12.2 | 4.7 | 0.5 |
| 2 1 1 | 2.2742 | 39.60 | 2 | 85.4 | 7.9 | 19.1 | 8.4 |
| 1 2 3 | 2.2536 | 39.97 | 2 | 95.3 | 9.6 | 10.7 | 2.6 |
| 2 0 2 | 2.2506 | 40.03 | 2 | 128.3 | 17.3 | 33.9 | 25.8 |
| −1 2 2 | 2.2366 | 40.29 | 2 | 110.5 | 12.7 | 54.9 | 67.1 |
| 2 −1 1 | 2.2211 | 40.58 | 2 | 82.0 | 6.9 | 13.1 | 3.8 |
| 2 1 2 | 2.1982 | 41.03 | 2 | 31.1 | 1.0 | 33.6 | 24.4 |
| 0 3 2 | 2.1865 | 41.26 | 2 | 58.2 | 3.3 | 34.9 | 26.0 |
| 1 3 1 | 2.1828 | 41.33 | 2 | 96.1 | 9.1 | 68.3 | 99.1 |
| 2 −1 0 | 2.1758 | 41.47 | 2 | 67.6 | 4.4 | 30.8 | 20.0 |
| 2 1 0 | 2.1695 | 41.59 | 2 | 30.3 | 0.9 | 25.7 | 13.9 |
| 1 −3 0 | 2.1193 | 42.63 | 2 | 69.7 | 4.4 | 33.7 | 22.9 |
| 1 3 0 | 2.1106 | 42.81 | 2 | 88.3 | 7.1 | 31.1 | 19.3 |
| 2 −1 2 | 2.0994 | 43.05 | 2 | 145.4 | 18.9 | 59.2 | 69.4 |
| 1 3 2 | 2.0943 | 43.16 | 2 | 134.0 | 16.0 | 53.6 | 56.6 |
| −1 3 1 | 2.0488 | 44.17 | 2 | 45.2 | 1.7 | 18.3 | 6.3 |
| 2 0 −1 | 2.0460 | 44.23 | 2 | 115.4 | 11.2 | 18.8 | 6.7 |
| 1 0 −3 | 2.0389 | 44.40 | 2 | 116.2 | 11.3 | 47.5 | 42.3 |
| 1 2 −2 | 2.0268 | 44.68 | 2 | 146.5 | 17.7 | 29.6 | 16.3 |
| −1 1 3 | 2.0249 | 44.72 | 2 | 126.4 | 13.1 | 46.7 | 40.3 |
| 2 2 1 | 2.0114 | 45.03 | 2 | 99.9 | 8.1 | 30.3 | 16.8 |
| 1 1 4 | 2.0077 | 45.12 | 2 | 80.7 | 5.2 | 74.1 | 100.0 |
| 1 0 4 | 2.0023 | 45.25 | 2 | 75.7 | 4.6 | 30.2 | 16.5 |
| −2 1 1 | 1.9901 | 45.54 | 2 | 105.3 | 8.7 | 28.1 | 14.1 |
| 2 1 3 | 1.9870 | 45.62 | 2 | 124.2 | 12.1 | 33.0 | 19.5 |
| 2 2 2 | 1.9784 | 45.83 | 2 | 115.2 | 10.3 | 29.1 | 15.1 |
| 0 2 −3 | 1.9729 | 45.96 | 2 | 143.0 | 15.8 | 55.9 | 55.2 |
| 1 −2 3 | 1.9644 | 46.17 | 2 | 117.4 | 10.5 | 44.6 | 34.9 |
| 0 1 4 | 1.9610 | 46.26 | 2 | 121.8 | 11.3 | 20.1 | 7.1 |
| 0 0 4 | 1.9548 | 46.41 | 2 | 106.0 | 8.5 | 34.5 | 20.6 |
| 2 1 −1 | 1.9452 | 46.66 | 2 | 113.3 | 9.6 | 60.0 | 61.8 |
| 2 −2 1 | 1.9394 | 46.81 | 2 | 44.3 | 1.5 | 37.0 | 23.5 |
| 2 −2 0 | 1.9276 | 47.11 | 2 | 146.6 | 15.7 | 43.8 | 32.4 |
| 2 2 0 | 1.9190 | 47.33 | 2 | 114.0 | 9.4 | 29.3 | 14.4 |
| 1 3 −1 | 1.9182 | 47.35 | 2 | 80.1 | 4.6 | 34.3 | 19.7 |
| 0 3 −2 | 1.9152 | 47.43 | 2 | 110.1 | 8.7 | 31.3 | 16.4 |
| 0 3 3 | 1.9066 | 47.66 | 2 | 63.6 | 2.9 | 27.0 | 12.1 |
| 1 1 −3 | 1.9027 | 47.76 | 2 | 78.5 | 4.4 | 30.1 | 14.9 |
| 2 −1 3 | 1.8772 | 48.45 | 2 | 107.7 | 8.0 | 36.1 | 21.0 |
| 1 2 4 | 1.8708 | 48.63 | 2 | 44.2 | 1.3 | 22.0 | 7.8 |
| −1 2 3 | 1.8692 | 48.67 | 2 | 137.7 | 12.9 | 38.2 | 23.4 |
| −1 3 2 | 1.8682 | 48.70 | 2 | 36.5 | 0.9 | 18.6 | 5.5 |
| 2 −2 2 | 1.8401 | 49.50 | 2 | 119.4 | 9.3 | 32.8 | 16.7 |
| 0 2 4 | 1.8338 | 49.68 | 2 | 103.3 | 6.9 | 21.8 | 7.4 |
| 0 1 −4 | 1.8186 | 50.12 | 2 | 127.0 | 10.2 | 20.9 | 6.7 |
| −2 2 1 | 1.8105 | 50.36 | 2 | 119.9 | 9.0 | 39.9 | 24.0 |
| 0 4 1 | 1.8044 | 50.54 | 2 | 84.2 | 4.4 | 26.1 | 10.2 |
| 0 4 0 | 1.7904 | 50.96 | 2 | 134.9 | 11.1 | 34.4 | 17.6 |
| −2 1 2 | 1.7502 | 52.22 | 2 | 64.2 | 2.4 | 19.8 | 5.6 |
| 2 2 −1 | 1.7443 | 52.41 | 2 | 170.7 | 16.7 | 53.6 | 40.7 |
| 2 1 4 | 1.7347 | 52.72 | 2 | 108.2 | 6.6 | 15.3 | 3.3 |
| 0 4 2 | 1.7276 | 52.96 | 2 | 140.3 | 11.0 | 26.8 | 10.0 |
| 2 3 1 | 1.7151 | 53.38 | 2 | 101.0 | 5.6 | 23.8 | 7.8 |
| 1 4 1 | 1.7115 | 53.50 | 2 | 96.8 | 5.1 | 5.8 | 0.5 |
| 2 3 2 | 1.7075 | 53.63 | 2 | 50.1 | 1.4 | 24.3 | 8.0 |
| 0 4 −1 | 1.6916 | 54.18 | 2 | 130.0 | 9.0 | 36.4 | 17.8 |
| 1 3 −2 | 1.6860 | 54.37 | 2 | 45.5 | 1.1 | 27.3 | 9.9 |
| 2 −2 3 | 1.6724 | 54.85 | 2 | 11.1 | 0.1 | 22.9 | 6.9 |
| 1 −4 0 | 1.6694 | 54.96 | 2 | 98.0 | 4.9 | 52.6 | 36.2 |
| 1 4 0 | 1.6638 | 55.16 | 2 | 113.6 | 6.6 | 7.9 | 0.8 |
| 1 3 4 | 1.6612 | 55.25 | 2 | 106.5 | 5.8 | 34.0 | 15.0 |
| 2 −3 0 | 1.6530 | 55.55 | 2 | 74.0 | 2.7 | 26.0 | 8.7 |
| 2 −3 1 | 1.6484 | 55.72 | 2 | 112.4 | 6.3 | 29.6 | 11.2 |
| −1 4 1 | 1.6460 | 55.81 | 2 | 156.9 | 12.2 | 35.9 | 16.5 |
| 1 −2 4 | 1.6460 | 55.81 | 2 | 82.8 | 3.4 | 30.9 | 12.2 |
| 2 2 4 | 1.6434 | 55.90 | 2 | 87.6 | 3.8 | 19.7 | 4.9 |
| 1 −3 3 | 1.6392 | 56.06 | 2 | 135.9 | 9.1 | 20.2 | 5.2 |
| 2 −1 4 | 1.6365 | 56.16 | 2 | 166.7 | 13.6 | 44.9 | 25.5 |
| 0 3 4 | 1.6358 | 56.19 | 2 | 117.7 | 6.8 | 22.9 | 6.6 |
| 1 1 5 | 1.6332 | 56.28 | 2 | 151.0 | 11.1 | 32.4 | 13.3 |
| 2 3 3 | 1.6249 | 56.60 | 2 | 131.3 | 8.3 | 27.9 | 9.7 |
| 1 −4 1 | 1.6196 | 56.80 | 2 | 142.6 | 9.7 | 47.8 | 28.4 |
| 1 0 5 | 1.6189 | 56.82 | 2 | 22.9 | 0.2 | 23.5 | 6.8 |
| 1 4 3 | 1.5817 | 58.29 | 2 | 147.0 | 9.7 | 49.2 | 29.0 |
| 0 1 5 | 1.5773 | 58.47 | 2 | 73.9 | 2.4 | 30.7 | 11.2 |
| −1 2 4 | 1.5709 | 58.73 | 2 | 129.6 | 7.4 | 39.1 | 18.1 |
| 1 2 5 | 1.5670 | 58.89 | 2 | 83.7 | 3.1 | 31.3 | 11.5 |
| 0 0 5 | 1.5638 | 59.02 | 2 | 92.8 | 3.8 | 24.8 | 7.2 |
| 1 4 −1 | 1.5544 | 59.41 | 2 | 86.3 | 3.2 | 48.5 | 27.4 |
| 3 1 2 | 1.5476 | 59.70 | 2 | 122.7 | 6.4 | 19.6 | 4.4 |
| 1 −1 5 | 1.5300 | 60.46 | 2 | 155.6 | 10.0 | 39.8 | 17.9 |
| 2 0 −3 | 1.5248 | 60.69 | 2 | 147.2 | 8.9 | 24.6 | 6.8 |
| 2 3 −1 | 1.5213 | 60.84 | 2 | 61.6 | 1.6 | 21.3 | 5.1 |
| 3 0 0 | 1.5201 | 60.90 | 2 | 98.2 | 3.9 | 23.7 | 6.3 |
| 3 −1 2 | 1.5130 | 61.21 | 2 | 139.4 | 7.8 | 32.4 | 11.6 |
| 2 3 4 | 1.4954 | 62.01 | 2 | 87.4 | 3.0 | 22.6 | 5.6 |
| 3 −1 0 | 1.4884 | 62.33 | 2 | 72.3 | 2.0 | 21.3 | 4.9 |
| 3 1 0 | 1.4854 | 62.47 | 2 | 115.2 | 5.1 | 32.3 | 11.2 |
| 2 4 1 | 1.4559 | 63.89 | 2 | 108.9 | 4.4 | 33.6 | 11.8 |
| 2 2 5 | 1.4484 | 64.26 | 2 | 57.8 | 1.2 | 22.5 | 5.2 |
| 1 3 5 | 1.4455 | 64.40 | 2 | 126.1 | 5.7 | 25.6 | 6.7 |
| 3 −1 3 | 1.4454 | 64.41 | 2 | 101.0 | 3.7 | 30.5 | 9.6 |
| −1 4 3 | 1.4318 | 65.10 | 2 | 121.5 | 5.2 | 20.2 | 4.2 |
| 0 4 4 | 1.4300 | 65.19 | 2 | 62.6 | 1.4 | 27.5 | 7.6 |
| 1 2 −4 | 1.4270 | 65.34 | 2 | 128.3 | 5.8 | 31.2 | 9.8 |
| 3 2 3 | 1.4252 | 65.43 | 2 | 30.9 | 0.3 | 33.6 | 11.4 |
| 3 0 −1 | 1.4222 | 65.59 | 2 | 60.6 | 1.3 | 23.2 | 5.4 |
| 1 4 −2 | 1.4154 | 65.94 | 2 | 139.8 | 6.7 | 28.7 | 8.2 |
| 0 3 −4 | 1.4133 | 66.05 | 2 | 120.9 | 5.0 | 28.7 | 8.2 |
| 0 3 5 | 1.4071 | 66.38 | 2 | 64.8 | 1.4 | 44.4 | 19.5 |
| 2 4 0 | 1.4048 | 66.51 | 2 | 65.6 | 1.4 | 26.8 | 7.1 |
| −3 1 1 | 1.4034 | 66.58 | 2 | 32.0 | 0.3 | 23.3 | 5.3 |
| 3 −2 0 | 1.4017 | 66.67 | 2 | 92.0 | 2.8 | 38.9 | 14.9 |
| 3 1 4 | 1.3966 | 66.95 | 2 | 132.4 | 5.8 | 37.9 | 14.0 |
| 3 1 −1 | 1.3866 | 67.50 | 2 | 82.2 | 2.2 | 41.6 | 16.7 |
| −1 1 5 | 1.3799 | 67.87 | 2 | 98.8 | 3.2 | 22.7 | 4.9 |
| 0 5 −1 | 1.3733 | 68.24 | 2 | 27.9 | 0.2 | 22.9 | 5.0 |
| 1 0 −5 | 1.3705 | 68.40 | 2 | 60.2 | 1.2 | 62.2 | 36.6 |
| 1 −5 0 | 1.3685 | 68.51 | 2 | 67.5 | 1.4 | 50.6 | 24.2 |
| 3 2 4 | 1.3472 | 69.75 | 2 | 73.2 | 1.6 | 50.9 | 23.9 |
| 3 −1 4 | 1.3445 | 69.91 | 2 | 49.6 | 0.7 | 36.2 | 12.1 |

### Limits

As a test, six supercells were drawn from the harmonic phonons' own distribution of displacements, with zero-point motion. This is the rms force that the harmonic constants miss in them, as a share of the whole, at the first of 100, 300 and 600 K where it passes 40%. The test's supercell is smaller than the phonons', and has harmonic constants of its own. A large share need not shift an element's mean frequency much.

| T (K) | All atoms of S3 | O | F | Al | Er |
| --- | --- | --- | --- | --- | --- |
| 600 | 34% | 23% | 36% | 32% | 43% |

Texture, absorption, anomalous scattering and diffuse scattering are left out. For Er in S3 43% of the rms force isn't harmonic at 600 K, so that element's motion is rough from there. No separate long-range electric term is added to the phonons, so the splitting of longitudinal from transverse optical modes is missing at Γ and rough near it.

## Local structure and the atoms' vibrations of polymorph S3

The phonons here are calculated in the learned interatomic potential that was used for the structure search.

Total scattering and X-ray absorption fine structure see distances between atoms, blurred by vibration. Neighbours tend to move together, so the blur is less than their separate motions would give. For two atoms joined by the unit vector d, the mean square relative displacement is σ² = d·U₁·d + d·U₂·d − 2⟨(d·u₁)(d·u₂)⟩, where U is an atom's own mean square displacement and the last term is summed over all the phonons with their phases.

### Polymorph S3

The phonons are the learned potential's, from a supercell of 3456 atoms and a mesh of 12×8×8 wave vectors. Distances are those of its static structure, with no thermal expansion.

#### Near contacts

Each row is a set of contacts that symmetry makes equal, in the first shell of its two elements. Two elements are listed if their shortest distance is within 1.25 times the larger of their nearest-neighbour distances. A shell ends at the widest gap in their distances that begins within 1.35 times the shortest. σ² is in Å². The last column is the share of the two atoms' separate motion at 300 K that their moving together removes.

| Pair | Length (Å) | In the primitive cell | σ² at 20 K | σ² at 100 K | σ² at 200 K | σ² at 300 K | σ² at 450 K | σ² at 600 K | Correlation |
| --- | --- | --- | --- | --- | --- | --- | --- | --- | --- |
| Al–O | 1.738 | 1 | 0.0021 | 0.0021 | 0.0022 | 0.0023 | 0.0026 | 0.0031 | 74% |
| Al–O | 1.752 | 1 | 0.0022 | 0.0022 | 0.0023 | 0.0024 | 0.0027 | 0.0032 | 76% |
| Al–O | 1.760 | 1 | 0.0022 | 0.0022 | 0.0023 | 0.0025 | 0.0029 | 0.0034 | 71% |
| Al–O | 1.763 | 1 | 0.0023 | 0.0023 | 0.0023 | 0.0025 | 0.0029 | 0.0035 | 72% |
| Al–O | 1.766 | 1 | 0.0023 | 0.0023 | 0.0024 | 0.0026 | 0.0030 | 0.0036 | 74% |
| Al–O | 1.806 | 1 | 0.0026 | 0.0026 | 0.0027 | 0.0029 | 0.0035 | 0.0042 | 73% |
| Al–O | 1.810 | 1 | 0.0026 | 0.0026 | 0.0027 | 0.0030 | 0.0036 | 0.0044 | 72% |
| Al–O | 1.829 | 1 | 0.0027 | 0.0028 | 0.0029 | 0.0033 | 0.0040 | 0.0048 | 68% |
| Al–O | 1.872 | 1 | 0.0030 | 0.0031 | 0.0034 | 0.0039 | 0.0048 | 0.0060 | 65% |
| Er–O | 2.184 | 1 | 0.0023 | 0.0025 | 0.0029 | 0.0036 | 0.0047 | 0.0060 | 65% |
| Er–O | 2.242 | 1 | 0.0028 | 0.0030 | 0.0036 | 0.0045 | 0.0061 | 0.0078 | 63% |
| Er–O | 2.280 | 1 | 0.0028 | 0.0030 | 0.0036 | 0.0045 | 0.0061 | 0.0077 | 58% |
| Al–F | 1.750 | 1 | 0.0024 | 0.0024 | 0.0025 | 0.0027 | 0.0033 | 0.0040 | 71% |
| Al–F | 1.754 | 1 | 0.0025 | 0.0025 | 0.0026 | 0.0029 | 0.0035 | 0.0042 | 75% |
| Al–F | 1.805 | 1 | 0.0028 | 0.0029 | 0.0031 | 0.0035 | 0.0044 | 0.0055 | 67% |
| Al–F | 1.809 | 1 | 0.0029 | 0.0029 | 0.0031 | 0.0035 | 0.0044 | 0.0055 | 64% |
| Al–F | 1.817 | 1 | 0.0028 | 0.0029 | 0.0032 | 0.0037 | 0.0047 | 0.0058 | 62% |
| Al–F | 1.851 | 1 | 0.0031 | 0.0032 | 0.0036 | 0.0043 | 0.0055 | 0.0069 | 55% |
| Al–F | 1.860 | 1 | 0.0034 | 0.0036 | 0.0041 | 0.0050 | 0.0066 | 0.0083 | 54% |
| Al–F | 1.880 | 1 | 0.0033 | 0.0034 | 0.0038 | 0.0045 | 0.0059 | 0.0074 | 51% |
| Al–F | 1.880 | 1 | 0.0034 | 0.0035 | 0.0040 | 0.0048 | 0.0063 | 0.0079 | 57% |
| Al–F | 1.881 | 1 | 0.0036 | 0.0037 | 0.0044 | 0.0053 | 0.0071 | 0.0090 | 51% |
| Al–F | 1.896 | 1 | 0.0035 | 0.0036 | 0.0043 | 0.0053 | 0.0070 | 0.0090 | 46% |
| Al–F | 1.959 | 1 | 0.0047 | 0.0050 | 0.0064 | 0.0083 | 0.0115 | 0.0149 | 36% |
| Al–F | 2.046 | 1 | 0.0053 | 0.0064 | 0.0090 | 0.0123 | 0.0175 | 0.0229 | 17% |
| Er–F | 2.113 | 1 | 0.0020 | 0.0021 | 0.0024 | 0.0029 | 0.0038 | 0.0048 | 70% |
| Er–F | 2.178 | 1 | 0.0026 | 0.0027 | 0.0032 | 0.0040 | 0.0055 | 0.0070 | 60% |
| Er–F | 2.183 | 1 | 0.0024 | 0.0027 | 0.0035 | 0.0044 | 0.0061 | 0.0078 | 62% |
| Er–F | 2.197 | 1 | 0.0027 | 0.0029 | 0.0036 | 0.0046 | 0.0062 | 0.0080 | 68% |
| Er–F | 2.205 | 1 | 0.0026 | 0.0028 | 0.0034 | 0.0043 | 0.0058 | 0.0075 | 61% |
| Er–F | 2.229 | 1 | 0.0029 | 0.0031 | 0.0039 | 0.0050 | 0.0069 | 0.0089 | 64% |
| Er–F | 2.269 | 1 | 0.0030 | 0.0031 | 0.0039 | 0.0050 | 0.0070 | 0.0090 | 56% |
| Er–F | 2.288 | 1 | 0.0031 | 0.0033 | 0.0042 | 0.0054 | 0.0075 | 0.0098 | 52% |
| Er–F | 2.292 | 1 | 0.0032 | 0.0037 | 0.0049 | 0.0065 | 0.0092 | 0.0120 | 38% |
| Er–F | 2.293 | 1 | 0.0032 | 0.0035 | 0.0046 | 0.0060 | 0.0084 | 0.0109 | 56% |
| Er–F | 2.334 | 1 | 0.0033 | 0.0036 | 0.0049 | 0.0065 | 0.0091 | 0.0118 | 46% |
| Er–F | 2.335 | 1 | 0.0035 | 0.0039 | 0.0052 | 0.0069 | 0.0097 | 0.0127 | 46% |
| Er–F | 2.346 | 1 | 0.0036 | 0.0046 | 0.0067 | 0.0093 | 0.0133 | 0.0174 | 31% |
| Er–F | 2.348 | 1 | 0.0031 | 0.0036 | 0.0049 | 0.0066 | 0.0092 | 0.0120 | 36% |
| Er–F | 2.358 | 1 | 0.0037 | 0.0042 | 0.0058 | 0.0079 | 0.0112 | 0.0147 | 36% |
| Er–F | 2.405 | 1 | 0.0036 | 0.0042 | 0.0060 | 0.0082 | 0.0117 | 0.0152 | 24% |
| Er–F | 2.455 | 1 | 0.0040 | 0.0046 | 0.0066 | 0.0090 | 0.0128 | 0.0168 | 38% |
| Er–F | 2.474 | 1 | 0.0052 | 0.0066 | 0.0103 | 0.0145 | 0.0211 | 0.0278 | 15% |
| Er–F | 2.504 | 1 | 0.0054 | 0.0087 | 0.0148 | 0.0213 | 0.0313 | 0.0414 | −7% |
| Er–F | 2.515 | 1 | 0.0066 | 0.0103 | 0.0176 | 0.0255 | 0.0377 | 0.0499 | −11% |
| Er–F | 2.574 | 1 | 0.0057 | 0.0079 | 0.0129 | 0.0185 | 0.0271 | 0.0358 | 3% |
| Er–F | 2.590 | 1 | 0.0071 | 0.0120 | 0.0210 | 0.0306 | 0.0452 | 0.0600 | −19% |
| Er–F | 2.604 | 1 | 0.0052 | 0.0076 | 0.0126 | 0.0180 | 0.0264 | 0.0349 | −3% |
| Er–F | 2.822 | 1 | 0.0070 | 0.0120 | 0.0210 | 0.0307 | 0.0453 | 0.0602 | −22% |

Where a shell is narrow, a measurement sees its thermal σ² and the static variance of its lengths added together. By kind, and split at any gap of over 0.2 Å, these are:

| Pair | Contacts in the primitive cell | Mean length (Å) | Static variance (Å²) | Thermal σ² at 20 K (Å²) | At 300 K | Range of lengths (Å) | Range of σ² at 300 K |
| --- | --- | --- | --- | --- | --- | --- | --- |
| Al–O | 9 | 1.788 | 0.0017 | 0.0025 | 0.0028 | 1.738 to 1.872 | 0.0023 to 0.0039 |
| Er–O | 3 | 2.235 | 0.0016 | 0.0027 | 0.0042 | 2.184 to 2.280 | 0.0036 to 0.0045 |
| Al–F | 13 | 1.861 | 0.0060 | 0.0034 | 0.0051 | 1.750 to 2.046 | 0.0027 to 0.0123 |
| Er–F from 2.11 Å | 23 | 2.352 | 0.0193 | 0.0038 | 0.0100 | 2.113 to 2.604 | 0.0029 to 0.0306 |
| Er–F from 2.82 Å | 1 | 2.822 | 0.0000 | 0.0070 | 0.0307 | 2.822 to 2.822 | 0.0307 to 0.0307 |

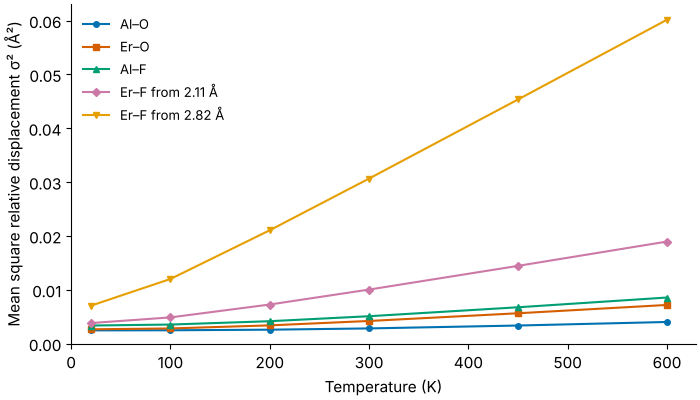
The mean σ² of each kind of near contact in S3. A stiff bond has a small value that rises slowly.

#### Pair distribution

Every pair within 13.5 Å adds a Gaussian of variance σ² at its distance. With ρᵢⱼ(r) the pairs of two elements per Å and per atom, each counted from both of its atoms, ρ the atoms per Å³ and w an element's weight, G(r) = Σ wᵢ·wⱼ·ρᵢⱼ(r)/(⟨w⟩²·r) − 4πr·ρ. Here ρ = 1/11.153. For X-rays w is taken as the atomic number, and for neutrons it is the natural element's scattering length in pymatgen's table. At 300 K, in 1/Å²:

| r (Å) | X-rays | neutrons |
| --- | --- | --- |
| 1.20 | −1.35 | −1.35 |
| 1.30 | −1.46 | −1.46 |
| 1.40 | −1.58 | −1.58 |
| 1.50 | −1.69 | −1.69 |
| 1.60 | −1.79 | −1.78 |
| 1.70 | −1.18 | −0.70 |
| 1.80 | −0.21 | 0.94 |
| 1.90 | −1.15 | −0.57 |
| 2.00 | −1.87 | −1.77 |
| 2.10 | −0.37 | −0.96 |
| 2.20 | 2.63 | 1.10 |
| 2.30 | 2.96 | 1.90 |
| 2.40 | 1.41 | 2.14 |
| 2.50 | 0.11 | 2.23 |
| 2.60 | −0.59 | 2.23 |
| 2.70 | −1.12 | 2.11 |
| 2.80 | −1.75 | 1.06 |
| 2.90 | −2.23 | −0.36 |
| 3.00 | −2.43 | −1.12 |
| 3.10 | −2.21 | −1.43 |
| 3.20 | −1.24 | −1.55 |
| 3.30 | −0.85 | −1.62 |
| 3.40 | −0.42 | −1.14 |
| 3.50 | −0.78 | −0.62 |
| 3.60 | 0.22 | −0.19 |
| 3.70 | 3.15 | −0.43 |
| 3.80 | 3.04 | −0.95 |
| 3.90 | 0.03 | −1.22 |
| 4.00 | −1.10 | −1.11 |
| 4.10 | −1.14 | −0.43 |
| 4.20 | −0.58 | 0.71 |
| 4.30 | 0.64 | 1.27 |
| 4.40 | 1.21 | 1.14 |
| 4.50 | 1.30 | 1.16 |
| 4.60 | 3.29 | 2.23 |
| 4.70 | 3.72 | 2.56 |
| 4.80 | 1.00 | 1.28 |
| 4.90 | −1.03 | 0.20 |
| 5.00 | −1.16 | −0.21 |
| 5.10 | −1.45 | −0.41 |
| 5.20 | −1.94 | −0.65 |
| 5.30 | −0.84 | −0.76 |
| 5.40 | 0.69 | −1.00 |
| 5.50 | 1.50 | −1.00 |
| 5.60 | 0.92 | −0.58 |
| 5.70 | −0.38 | −0.37 |
| 5.80 | −1.55 | −0.73 |
| 5.90 | −1.88 | −1.01 |
| 6.00 | −1.18 | −0.77 |
| 6.10 | −0.97 | −0.45 |
| 6.20 | −0.10 | −0.05 |
| 6.30 | 0.51 | 0.24 |
| 6.40 | 0.47 | 0.42 |
| 6.50 | 1.50 | 0.63 |
| 6.60 | 1.60 | 0.65 |
| 6.70 | 0.47 | 0.57 |
| 6.80 | −0.85 | 0.55 |
| 6.90 | −0.86 | 0.87 |
| 7.00 | −0.05 | 1.28 |
| 7.10 | 0.11 | 1.21 |
| 7.20 | 0.40 | 0.68 |
| 7.30 | 0.78 | −0.01 |
| 7.40 | −0.70 | −0.91 |
| 7.50 | −2.06 | −1.36 |
| 7.60 | −2.80 | −1.45 |
| 7.70 | −1.99 | −1.19 |
| 7.80 | −0.95 | −0.79 |
| 7.90 | −1.20 | −0.77 |
| 8.00 | −1.36 | −0.88 |

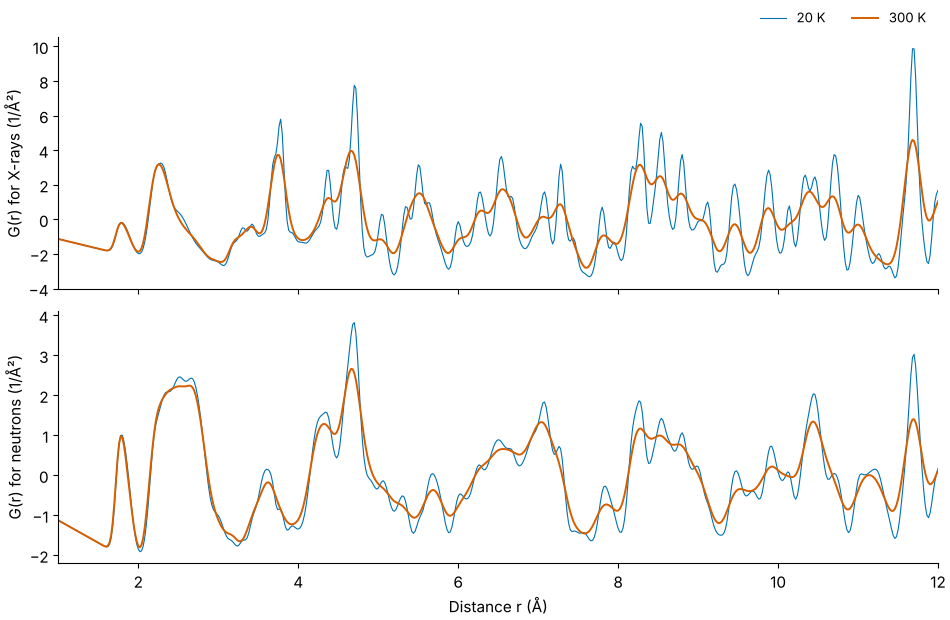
The reduced pair distribution function of S3 at 20 and 300 K, weighted for X-rays and for neutrons. The peaks' widths come from harmonic vibration alone, with no instrument's blur.

#### Kinetic energies and isotopes

An atom's kinetic energy K is half of its share of every mode's energy, and its mean force constant is its mass times its mean square angular frequency. K exceeds the classical 3kT/2 by an amount that, when hot, goes as the force constant over the mass, so among one element's sites the stiffest draws the heavy isotopes most. Modes too soft to count elsewhere are given their classical energy here. For a nominal isotope one unit heavier than the element's mean mass m, whether or not it has one, ln β = (K/kT − 3/2)/(m + 1), to first order in the mass. For the first site below at 300 K that is (60.425/25.852 − 1.5)/(16.00 + 1) = 49.26×10⁻³. Between two phases at equilibrium the difference of their 1000 ln β is the vibrational part of the fractionation, per thousand. In the heaviest elements the nucleus's size matters more.

| Element | Atoms | Nearest neighbour (Å) | K at 20 K (meV) | K at 300 K | K at 600 K | Force constant (N/m) | 1000 ln β at 300 K | At 600 K |
| --- | --- | --- | --- | --- | --- | --- | --- | --- |
| O | 1 | 1.752 | 50.120 | 60.425 | 89.683 | 322 | 49.26 | 13.80 |
| O | 1 | 1.738 | 48.541 | 59.533 | 89.212 | 310 | 47.23 | 13.26 |
| O | 1 | 1.760 | 49.264 | 60.008 | 89.536 | 319 | 48.31 | 13.63 |
| O | 1 | 1.766 | 45.689 | 57.188 | 87.755 | 269 | 41.89 | 11.60 |
| F | 1 | 1.881 | 31.413 | 47.743 | 82.260 | 144 | 17.34 | 4.55 |
| F | 1 | 1.754 | 28.954 | 47.357 | 82.143 | 142 | 16.59 | 4.44 |
| F | 1 | 2.178 | 26.365 | 45.630 | 81.137 | 110 | 13.25 | 3.46 |
| F | 1 | 1.959 | 29.387 | 46.567 | 81.621 | 124 | 15.07 | 3.93 |
| F | 1 | 1.880 | 33.621 | 48.752 | 82.797 | 161 | 19.29 | 5.07 |
| F | 1 | 1.860 | 27.934 | 46.310 | 81.503 | 121 | 14.57 | 3.82 |
| F | 1 | 1.817 | 35.462 | 50.080 | 83.562 | 185 | 21.86 | 5.81 |
| F | 1 | 1.809 | 30.049 | 47.504 | 82.168 | 142 | 16.88 | 4.46 |
| F | 1 | 2.046 | 29.722 | 47.024 | 81.872 | 132 | 15.95 | 4.17 |
| F | 1 | 1.880 | 30.855 | 47.717 | 82.259 | 144 | 17.29 | 4.55 |
| F | 1 | 1.750 | 32.973 | 49.778 | 83.523 | 185 | 21.28 | 5.77 |
| F | 1 | 1.805 | 32.006 | 48.776 | 82.887 | 164 | 19.34 | 5.16 |
| F | 1 | 1.851 | 33.531 | 49.051 | 82.997 | 167 | 19.87 | 5.26 |
| Al | 1 | 1.809 | 40.342 | 53.282 | 85.384 | 345 | 20.05 | 5.41 |
| Al | 1 | 1.760 | 43.068 | 55.086 | 86.452 | 394 | 22.54 | 6.15 |
| Al | 1 | 1.750 | 42.303 | 54.704 | 86.253 | 385 | 22.02 | 6.01 |
| Al | 1 | 1.738 | 44.395 | 56.996 | 87.735 | 455 | 25.18 | 7.04 |
| Er | 1 | 2.178 | 12.964 | 40.729 | 78.559 | 269 | 0.45 | 0.12 |
| Er | 1 | 2.113 | 12.389 | 40.561 | 78.473 | 246 | 0.41 | 0.11 |
| Er | 1 | 2.197 | 12.449 | 40.593 | 78.487 | 249 | 0.42 | 0.11 |

### Limits

As a test, six supercells were drawn from the harmonic phonons' own distribution of displacements, with zero-point motion. This is the rms force that the harmonic constants miss in them, as a share of the whole, at the first of 100, 300 and 600 K where it passes 40%. The test's supercell is smaller than the phonons', and has harmonic constants of its own. A large share need not shift an element's mean frequency much.

| T (K) | All atoms of S3 | O | F | Al | Er |
| --- | --- | --- | --- | --- | --- |
| 600 | 34% | 23% | 36% | 32% | 43% |

The motion is harmonic, so the peaks are symmetric. These values have no error bar of their own. For Er in S3 43% of the rms force isn't harmonic at 600 K, so that element's motion is rough from there. No separate long-range electric term is added to the phonons, so the splitting of longitudinal from transverse optical modes is missing at Γ and rough near it.

## Optical properties of Er3Al4O4F13 in polymorph S3

It is one ordered structure, in space group P1.

#### Set-up

The cell has 24 atoms, and these vectors in Å, which fix the axes x, y and z and all fractional coordinates: a₁ = (4.7039, 0.0003, -0.0023); a₂ = (0.2501, 7.2195, -0.0089); a₃ = (2.1585, 1.0791, 7.7723). The 4f electrons of Er are kept in the core, so their levels, moments and transitions are left out. The ground state is that of r²SCAN+rVV10 in VASP, at 600 eV on a 5×3×3 mesh, with 154 valence electrons.

```
       N       E                     dE             d eps       ncg     rms          rms(c)
DAV:   1    -0.283039613918E+03   -0.28304E+03   -0.48665E+00  8576   0.198E+01    0.365E+00
DAV:   2    -0.282973627020E+03    0.65987E-01   -0.51427E-01  8656   0.650E+00    0.258E+00
DAV:   3    -0.282969689424E+03    0.39376E-02   -0.18098E-01  8936   0.302E+00    0.158E+00
DAV:   4    -0.282966798680E+03    0.28907E-02   -0.52771E-02  8648   0.200E+00    0.725E-01
DAV:   5    -0.282965492856E+03    0.13058E-02   -0.55071E-03  8776   0.556E-01    0.234E-01
DAV:   6    -0.282965400616E+03    0.92240E-04   -0.19342E-03  8640   0.350E-01    0.111E-01
DAV:   7    -0.282965399560E+03    0.10563E-05   -0.24646E-04  8632   0.120E-01    0.394E-02
DAV:   8    -0.282965395845E+03    0.37143E-05   -0.92522E-06  4232   0.515E-02
   1 F= -.28296540E+03 E0= -.28296540E+03  d E =-.296829E-18
```

Its density was then held while many empty bands were found on other meshes. ε₂ is the sum of the squared dipoles of all the vertical transitions at each energy, integrated by tetrahedra, and ε₁ follows from it by the Kramers–Kronig relation. This treats electrons and holes as independent, so it has no excitons, no local fields and no transitions that need a phonon. These are the optical run's main settings.

```
ENCUT = 600
NBANDS = 166
ISMEAR = -5
SIGMA = 0.03
METAGGA = R2SCAN
LUSE_VDW = True
BPARAM = 11.95
CPARAM = 0.0093
ICHARG = 11
LOPTICS = True
OMEGAMAX = 120
NEDOS = 12001
CSHIFT = 1e-06
```

#### Convergence

On the 4×3×3 mesh VASP's real part begins with the static tensor:

```
  frequency dependent      REAL DIELECTRIC FUNCTION (independent particle, no local field effects) density-density
     E(ev)        X           Y           Z          XY          YZ          ZX
    0.000000    2.353474    2.460351    2.408860    0.009124    0.009327    0.014392
```

On the 6×4×4 mesh VASP's real part begins with the static tensor:

```
  frequency dependent      REAL DIELECTRIC FUNCTION (independent particle, no local field effects) density-density
     E(ev)        X           Y           Z          XY          YZ          ZX
    0.000000    2.369108    2.475452    2.424070    0.009311    0.009311    0.014541
```

| Mesh | Distinct points | Bands | Complete to (eV) | Least direct gap (eV) | ε₁(0) along x | Along y | Along z | Mean |
| --- | --- | --- | --- | --- | --- | --- | --- | --- |
| 4×3×3 | 19 | 168 | 28.14 | 6.191 | 2.353 | 2.460 | 2.409 | 2.408 |
| 6×4×4 | 52 | 176 | 29.44 | 6.191 | 2.369 | 2.475 | 2.424 | 2.423 |

A run is complete up to its top band's lowest level, measured from the valence top. VASP rounds the number of bands up to suit its processors, so two meshes can have unlike numbers. The finer mesh is the one used from here on. As a check, the static limit was also summed directly from the dipoles at the mesh's points, as ε = 1 + (8π e²/V) Σ w r²/ΔE, where r² is the squared dipole as a mean over x, y and z, with e² = 14.400 eV Å, V = 264.03 Å³ and w each point's weight with its spins. That gives 2.423, against 2.423 from VASP. Up to 26 eV, where both runs are complete, this sum is 2.244 on the coarser mesh and 2.244 on the finer. The table shows how this sum and the oscillator strengths build up with the transitions' energy.

| Up to (eV) | ε₁(0) so far | Electrons' worth of strength |
| --- | --- | --- |
| 7 | 1.002 | 0.02 |
| 8 | 1.026 | 0.28 |
| 9 | 1.094 | 1.22 |
| 10 | 1.194 | 2.98 |
| 11 | 1.334 | 5.95 |
| 12 | 1.486 | 9.81 |
| 13 | 1.620 | 13.78 |
| 14 | 1.722 | 17.33 |
| 16 | 1.857 | 23.13 |
| 18 | 1.960 | 28.80 |
| 20 | 2.056 | 35.43 |
| 22 | 2.136 | 42.16 |
| 24 | 2.198 | 48.47 |
| 26 | 2.244 | 53.97 |
| 28 | 2.277 | 58.57 |
| 30 | 2.315 | 64.70 |
| all | 2.423 | 87.38 |

A complete set of bands would give about the cell's 154 electrons, so 67 are missing, all in transitions above 29.44 eV. One electron's strength at the energy ΔE adds (4π e² ħ²/mV)/ΔE² = 5.22 eV²/ΔE² to the static permittivity. So the permittivity here is too low, by at most 67 × 5.22/29.44² = 0.40, and by less as far as those transitions lie higher.

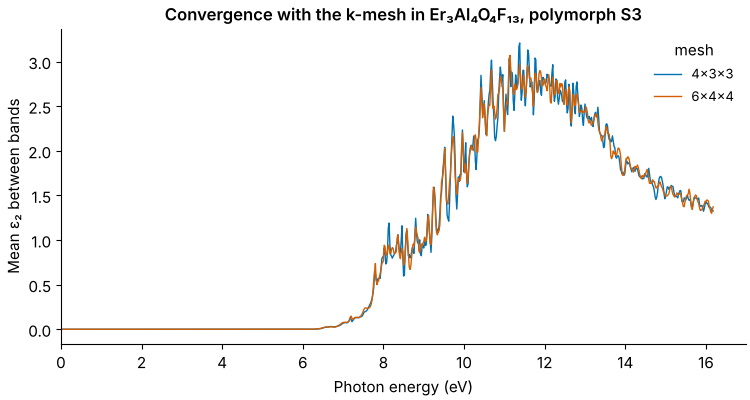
The mean ε₂ of transitions between bands on each k-mesh, as calculated, with no shift and no further smoothing.

#### The gap

The band edges were sought on the finer mesh and in a further run at the held density, at Γ and at the band edges' own points. These are VASP's levels in eV round the gap, where the edges and the least direct gap lie.

```
 k-point     2 :       0.0000    0.5000    0.0000
  band No.  band energies     occupation
     76       2.0163      2.00000
     77       2.2235      2.00000
     78       8.6887      0.00000
     79       9.5580      0.00000
 k-point     1 :       0.0000    0.0000    0.0000
  band No.  band energies     occupation
     76       1.9994      2.00000
     77       2.2031      2.00000
     78       8.3945      0.00000
     79       9.0993      0.00000
```

So r²SCAN+rVV10 has the valence top at (0, 0.5, 0) and the conduction bottom at Γ, and its gap is 8.3945 − 2.2235 = 6.171 eV. The least direct gap is 6.191 eV, at Γ.

A semilocal functional tends to make gaps too narrow, so the levels were calculated again in the hybrid HSE06. A gap needs fewer k-points than a spectrum does. It was run at 500 eV on a 3×2×2 mesh, with the band edges' own points added at no weight where the mesh lacks them. r²SCAN was run first with the same settings and no rVV10, to give the starting orbitals and a gap to compare with.

```
 k-point     3 :       0.0000    0.5000    0.0000
  band No.  band energies     occupation
     76       2.0339      2.00000
     77       2.2393      2.00000
     78       8.7423      0.00000
     79       9.6403      0.00000
 k-point     1 :       0.0000    0.0000    0.0000
  band No.  band energies     occupation
     76       2.0168      2.00000
     77       2.2189      2.00000
     78       8.4789      0.00000
     79       9.1508      0.00000
```

Its gap is 8.4789 − 2.2393 = 6.240 eV, and its least direct gap among these few points 6.260 eV. The hybrid then took these settings and cycles.

```
ENCUT = 500
NBANDS = 92
GGA = PE
LHFCALC = True
HFSCREEN = 0.20787
PRECFOCK = Fast
```

```
       N       E                     dE             d eps       ncg     rms          rms(c)
DAV:   1    -0.192652045663E+03   -0.19265E+03   -0.19600E+00  2364   0.916E+00    0.611E+00
DAV:   2    -0.192681943565E+03   -0.29898E-01   -0.27576E-01  2826   0.491E+00    0.875E+00
DAV:   3    -0.192679665221E+03    0.22783E-02   -0.32974E-02  2788   0.137E+00    0.799E+00
DAV:   4    -0.192677183190E+03    0.24820E-02   -0.46445E-03  1762   0.684E-01    0.637E+00
DAV:   5    -0.192675886058E+03    0.12971E-02   -0.30162E-03  1728   0.462E-01    0.496E+00
DAV:   6    -0.192675204854E+03    0.68120E-03   -0.94787E-04  1184   0.422E-01    0.375E+00
DAV:   7    -0.192674901416E+03    0.30344E-03   -0.12014E-03  1112   0.354E-01    0.286E+00
DAV:   8    -0.192674765297E+03    0.13612E-03   -0.71455E-04  1032   0.379E-01
   1 F= -.19267477E+03 E0= -.19267477E+03  d E =-.414194E-26
```

These are its levels at every point that was run.

```
 k-point     1 :       0.0000    0.0000    0.0000
  band No.  band energies     occupation
     76       1.1111      2.00000
     77       1.3238      2.00000
     78       8.7880      0.00000
     79       9.5193      0.00000
 k-point     2 :       0.3333    0.0000    0.0000
  band No.  band energies     occupation
     76       1.0348      2.00000
     77       1.1245      2.00000
     78       9.3428      0.00000
     79      10.1097      0.00000
 k-point     3 :       0.0000    0.5000    0.0000
  band No.  band energies     occupation
     76       1.1280      2.00000
     77       1.3467      2.00000
     78       9.1564      0.00000
     79       9.9386      0.00000
 k-point     4 :       0.3333    0.5000    0.0000
  band No.  band energies     occupation
     76       1.0474      2.00000
     77       1.1547      2.00000
     78       9.3754      0.00000
     79      10.1270      0.00000
 k-point     5 :       0.0000    0.0000    0.5000
  band No.  band energies     occupation
     76       1.1228      2.00000
     77       1.2756      2.00000
     78       9.1884      0.00000
     79       9.7899      0.00000
 k-point     6 :       0.3333    0.0000    0.5000
  band No.  band energies     occupation
     76       1.0514      2.00000
     77       1.1360      2.00000
     78       9.3646      0.00000
     79      10.1276      0.00000
 k-point     7 :       0.0000    0.5000    0.5000
  band No.  band energies     occupation
     76       1.1288      2.00000
     77       1.3013      2.00000
     78       9.1866      0.00000
     79      10.2078      0.00000
 k-point     8 :       0.3333    0.5000    0.5000
  band No.  band energies     occupation
     76       1.0857      2.00000
     77       1.1503      2.00000
     78       9.3717      0.00000
     79      10.2031      0.00000
```

The valence top lies at (0, 0.5, 0) and the conduction bottom at Γ, so the gap is 8.7880 − 1.3467 = 7.441 eV. Among these points the least direct gap is 7.464 eV, at Γ. At the same settings the hybrid thus changes the gap by +1.202 eV. Those settings, with no rVV10, a lower cutoff and fewer points, take the gap from r²SCAN+rVV10's 6.171 to 6.240 eV, which no error bar here covers. Against the gap of the spectrum's own bands, HSE06's lies 7.4413 − 6.1710 = 1.2703 eV higher. Moving all their empty levels up by that puts their least direct gap at 6.191 + 1.270 = 7.46 eV.

For an error bar both were run again on a 2×2×2 mesh. First r²SCAN, then HSE06:

```
 k-point     3 :       0.0000    0.5000    0.0000
  band No.  band energies     occupation
     76       2.0348      2.00000
     77       2.2406      2.00000
     78       8.7422      0.00000
     79       9.6406      0.00000
 k-point     1 :       0.0000    0.0000    0.0000
  band No.  band energies     occupation
     76       2.0177      2.00000
     77       2.2202      2.00000
     78       8.4790      0.00000
     79       9.1508      0.00000
```

```
 k-point     3 :       0.0000    0.5000    0.0000
  band No.  band energies     occupation
     76       1.1272      2.00000
     77       1.3456      2.00000
     78       9.1569      0.00000
     79       9.9413      0.00000
 k-point     1 :       0.0000    0.0000    0.0000
  band No.  band energies     occupation
     76       1.1103      2.00000
     77       1.3226      2.00000
     78       8.7896      0.00000
     79       9.5207      0.00000
```

Here the gaps are 8.4790 − 2.2406 = 6.238 eV and 8.7896 − 1.3456 = 7.444 eV, so the hybrid's change is +1.206 eV. HSE06's gaps on the two meshes differ by |7.4413 − 7.4440| = 0.0027 eV.

Heavy atoms' orbitals make up part of the band edges, so r²SCAN was also run with spinors and spin–orbit coupling, self-consistently on a 3×2×2 mesh with the band edges' own points added. Without the coupling it gave edges that are already printed above. These are the edges with it, where each level holds one electron.

```
 k-point     4 :       0.0000    0.5000    0.0000
  band No.  band energies     occupation
    151       2.0321      1.00000
    152       2.0321      1.00000
    153       2.2386      1.00000
    154       2.2386      1.00000
    155       8.7100      0.00000
    156       8.7100      0.00000
    157       9.6181      0.00000
    158       9.6181      0.00000
 k-point     1 :       0.0000    0.0000    0.0000
  band No.  band energies     occupation
    151       2.0148      1.00000
    152       2.0148      1.00000
    153       2.2184      1.00000
    154       2.2184      1.00000
    155       8.4648      0.00000
    156       8.4648      0.00000
    157       9.1207      0.00000
    158       9.1207      0.00000
```

The gap goes from 8.4789 − 2.2393 = 6.240 eV to 8.4648 − 2.2386 = 6.226 eV, a change of -0.013 eV. Added to HSE06's gap, that gives 7.43 eV. The spectrum below leaves the coupling out.

#### Which transitions are allowed

A transition's oscillator strength along an axis is f = ΔE |r|² / (ħ²/2m), with r the dipole between its two states, read from VASP's file WAVEDER. It is added up over degenerate levels, for one spin. ħ²/2m is 3.810 eV Å². Here and below, physical constants are CODATA's. V1 is the highest filled band and C1 the lowest empty one. Here a transition counts as allowed if f reaches 0.05 along some axis, as forbidden if it stays under 0.001, and as weak in between. These are the lowest at the points of the further run, among those from at most the 11 highest filled bands to at most the 7 lowest empty ones, with r²SCAN+rVV10's own energies.

At Γ:

| ΔE (eV) | From | To | r² along x, y, z (Å²) | f along x | f along y | f along z | Kind |
| --- | --- | --- | --- | --- | --- | --- | --- |
| 6.191 | V1 (O p 89%) | C1 (Er d 45%, Er s 21% and F s 12%) | 0.0134, 0.0015, 0.0084 | 0.0218 | 0.0025 | 0.0137 | weak |
| 6.395 | V2 (O p 82% and F p 14%) | C1 (Er d 45%, Er s 21% and F s 12%) | 0.0026, 0.0299, 0.0060 | 0.0043 | 0.0503 | 0.0101 | allowed |
| 6.694 | V3 (O p 84% and F p 13%) | C1 (Er d 45%, Er s 21% and F s 12%) | 0.0839, 0.0162, 0.0235 | 0.1474 | 0.0284 | 0.0414 | allowed |
| 6.896 | V1 (O p 89%) | C2 (Er d 68%) | 0.0063, 0.0040, 0.0004 | 0.0113 | 0.0073 | 0.0008 | weak |
| 6.929 | V4 (O p 73%) | C1 (Er d 45%, Er s 21% and F s 12%) | 0.0228, 0.1632, 0.0076 | 0.0415 | 0.2968 | 0.0138 | allowed |
| 7.100 | V2 (O p 82% and F p 14%) | C2 (Er d 68%) | 0.0000, 0.0234, 0.0024 | 0.0000 | 0.0436 | 0.0045 | weak |
| 7.223 | V5 (O p 76% and F p 15%) | C1 (Er d 45%, Er s 21% and F s 12%) | 0.0551, 0.0071, 0.1091 | 0.1044 | 0.0135 | 0.2068 | allowed |
| 7.399 | V3 (O p 84% and F p 13%) | C2 (Er d 68%) | 0.0769, 0.0078, 0.0302 | 0.1492 | 0.0151 | 0.0586 | allowed |
| 7.552 | V1 (O p 89%) | C3 (Er d 87%) | 0.0004, 0.0005, 0.0000 | 0.0008 | 0.0010 | 0.0000 | forbidden |
| 7.634 | V4 (O p 73%) | C2 (Er d 68%) | 0.0175, 0.0762, 0.0001 | 0.0350 | 0.1526 | 0.0002 | allowed |
| 7.702 | V6 (O p 68% and F p 19%) | C1 (Er d 45%, Er s 21% and F s 12%) | 0.0021, 0.0002, 0.0060 | 0.0042 | 0.0003 | 0.0121 | weak |
| 7.756 | V2 (O p 82% and F p 14%) | C3 (Er d 87%) | 0.0084, 0.0130, 0.0002 | 0.0171 | 0.0265 | 0.0005 | weak |

At (0, 0.5, 0):

| ΔE (eV) | From | To | r² along x, y, z (Å²) | f along x | f along y | f along z | Kind |
| --- | --- | --- | --- | --- | --- | --- | --- |
| 6.465 | V1 (O p 89%) | C1 (Er d 79% and F p 10%) | 0.0008, 0.0000, 0.0009 | 0.0014 | 0.0000 | 0.0016 | weak |
| 6.672 | V2 (O p 84% and F p 13%) | C1 (Er d 79% and F p 10%) | 0.0018, 0.0001, 0.0000 | 0.0031 | 0.0002 | 0.0000 | weak |
| 7.016 | V3 (O p 85% and F p 13%) | C1 (Er d 79% and F p 10%) | 0.0047, 0.0000, 0.0016 | 0.0086 | 0.0001 | 0.0030 | weak |
| 7.335 | V1 (O p 89%) | C2 (Er d 29%, F p 12%, Er s 12%, Er p 11% and Al s 10%) | 0.0161, 0.0061, 0.0051 | 0.0310 | 0.0117 | 0.0098 | weak |
| 7.346 | V4 (O p 74%) | C1 (Er d 79% and F p 10%) | 0.0000, 0.0051, 0.0002 | 0.0000 | 0.0098 | 0.0004 | weak |
| 7.495 | V1 (O p 89%) | C3 (Er d 88%) | 0.0001, 0.0000, 0.0029 | 0.0003 | 0.0000 | 0.0057 | weak |
| 7.511 | V5 (O p 79% and F p 14%) | C1 (Er d 79% and F p 10%) | 0.0025, 0.0042, 0.0037 | 0.0049 | 0.0083 | 0.0073 | weak |
| 7.542 | V2 (O p 84% and F p 13%) | C2 (Er d 29%, F p 12%, Er s 12%, Er p 11% and Al s 10%) | 0.0000, 0.0001, 0.0113 | 0.0000 | 0.0003 | 0.0224 | weak |
| 7.702 | V2 (O p 84% and F p 13%) | C3 (Er d 88%) | 0.0077, 0.0126, 0.0016 | 0.0156 | 0.0254 | 0.0032 | weak |
| 7.766 | V1 (O p 89%) | C4 (Er d 87%) | 0.0008, 0.0099, 0.0057 | 0.0015 | 0.0202 | 0.0117 | weak |
| 7.819 | V1 (O p 89%) | C5 (Er d 83%) | 0.0001, 0.0009, 0.0016 | 0.0001 | 0.0019 | 0.0032 | weak |
| 7.885 | V3 (O p 85% and F p 13%) | C2 (Er d 29%, F p 12%, Er s 12%, Er p 11% and Al s 10%) | 0.1148, 0.0040, 0.0439 | 0.2377 | 0.0082 | 0.0908 | allowed |

The lowest transition, at Γ, goes from O p 89% to Er d 45%, Er s 21% and F s 12%. It is weak, with f = 0.022 along x. The lowest allowed one at the points listed lies 0.204 eV higher, at Γ.

#### The spectrum

These are rows of VASP's imaginary part, every 0.1 eV and then every 0.5, on the 6×4×4 mesh, from just under the gap, before any shift.

```
  frequency dependent IMAGINARY DIELECTRIC FUNCTION (independent particle, no local field effects) density-density
     E(ev)      X         Y         Z        XY        YZ        ZX
    5.900000    0.000000    0.000000    0.000000    0.000000    0.000000    0.000000
    6.000000    0.000000    0.000000    0.000000    0.000000    0.000000    0.000000
    6.100000    0.000000    0.000000    0.000000    0.000000    0.000000    0.000000
    6.200000    0.000019    0.000003    0.000012    0.000004    0.000004    0.000014
    6.300000    0.002984    0.000416    0.001859    0.000697    0.000625    0.002201
    6.400000    0.011121    0.002067    0.006823    0.002316    0.002258    0.008058
    6.500000    0.023216    0.015742    0.013941   -0.001773   -0.000348    0.015538
    6.600000    0.021844    0.037623    0.016354   -0.013954   -0.011675    0.013690
    6.700000    0.019630    0.040601    0.025072   -0.014280   -0.020352    0.013479
    6.800000    0.026456    0.025751    0.019400   -0.013309   -0.005371   -0.000374
    6.900000    0.068944    0.036715    0.034713   -0.029919    0.005241   -0.018446
    7.000000    0.114685    0.057522    0.053818   -0.029372    0.003856   -0.032485
    7.100000    0.074379    0.111720    0.047623    0.012472   -0.024155   -0.022421
    7.200000    0.081105    0.247637    0.122613    0.039320   -0.107747    0.015460
    7.300000    0.065787    0.243790    0.078866    0.056934   -0.073267   -0.000585
    7.400000    0.094433    0.180908    0.110341    0.014825   -0.063087    0.043297
    7.500000    0.190263    0.210203    0.210890   -0.046940   -0.092335    0.049442
    7.600000    0.252502    0.248876    0.205732   -0.054736   -0.046499   -0.058978
    7.700000    0.302487    0.340647    0.209407   -0.033108   -0.052529   -0.103105
    7.800000    0.649861    1.218259    0.483557    0.199605   -0.185695   -0.099949
    7.900000    0.583564    0.653381    0.522781    0.000495    0.004069   -0.119968
    8.000000    0.613458    0.793098    0.762628    0.075158    0.092869   -0.073015
    8.100000    0.651325    0.998524    0.986563    0.125190    0.226004   -0.056984
    8.200000    0.752118    0.971416    0.951626    0.212848    0.044910    0.134712
    8.300000    0.684106    0.805804    1.043654    0.198963    0.086976    0.346026
    8.400000    0.683357    0.989171    0.764569    0.287555    0.073299    0.383809
    8.500000    0.712218    0.645069    0.784561    0.116406   -0.003699    0.348455
    8.600000    0.813148    1.202815    1.018357    0.038973    0.082935    0.359485
    8.700000    0.701342    1.033640    0.699574    0.106789    0.056532    0.189468
    8.800000    1.085228    1.319495    1.086773    0.128206    0.194620    0.389371
    8.900000    0.856078    1.003128    0.694746    0.034614    0.039998    0.137539
    9.000000    0.671943    1.097187    1.163006    0.025832    0.076252    0.169558
    9.100000    0.966323    1.388009    1.353356    0.304886    0.245916    0.349425
    9.200000    0.952943    1.293444    1.117938    0.123390    0.124998    0.226708
    9.300000    0.845423    1.667627    1.092866    0.280827   -0.010764    0.175926
    9.400000    1.016515    1.365688    1.080945    0.236425    0.066405    0.313528
    9.500000    1.575811    2.579764    1.470820    0.579381    0.324449    0.392326
    9.600000    1.387704    1.618459    1.145069    0.206526    0.063707    0.302276
    9.700000    1.999805    2.500977    1.651993    0.371752    0.444079    0.431017
    9.800000    1.500771    1.974029    1.373768    0.297805    0.340295    0.296873
    9.900000    1.452392    1.973040    1.543238    0.069320    0.228098    0.259986
   10.000000    1.754258    1.967438    1.854388    0.169284    0.100324    0.444608
   10.100000    1.449078    1.986520    1.619436    0.095294    0.092465    0.362728
   10.200000    1.795044    2.356444    1.863178    0.208514    0.149555    0.359046
   10.300000    1.869549    2.446277    2.060628   -0.000504   -0.021728    0.348696
   10.400000    1.925304    2.762131    2.838964   -0.083883    0.113814    0.145560
   10.500000    2.114145    2.691164    2.906342    0.046189   -0.083222    0.136651
   10.600000    2.354054    2.484066    2.591328   -0.232230   -0.127488    0.069394
   10.700000    2.165399    2.834970    2.551684   -0.220386    0.257883   -0.001191
   10.800000    2.233176    2.517767    2.318721   -0.190391   -0.068081    0.076739
   10.900000    2.603212    2.961347    2.937206   -0.117268    0.061140   -0.018192
   11.000000    2.061553    2.059483    2.342233   -0.023436   -0.188607   -0.069279
   11.100000    2.456278    2.763195    3.128772   -0.001304    0.039156   -0.163645
   11.200000    2.373743    2.804157    2.951844   -0.061624    0.131945   -0.072086
   11.300000    2.293040    2.816938    2.945461    0.089552   -0.088254   -0.117987
   11.400000    2.524919    2.795621    3.305154    0.061518   -0.045053   -0.148112
   11.500000    2.569842    2.536929    2.913095    0.066501   -0.075997   -0.292426
   11.600000    2.951600    2.925076    2.929348    0.076578    0.017129   -0.239335
   11.700000    2.868197    2.558426    2.664669    0.090488    0.143980   -0.387363
   11.800000    3.082124    2.484587    2.809671   -0.067834   -0.034987   -0.237819
   11.900000    3.051047    2.700562    2.936339    0.168697   -0.086022   -0.351587
   12.000000    2.921143    2.755575    2.797751    0.095071   -0.119537   -0.502788
   12.100000    2.903789    2.872453    2.818244    0.095483   -0.209884   -0.319388
   12.200000    2.712549    2.821617    2.991561   -0.034766   -0.093088   -0.430211
   12.300000    2.662948    2.789030    2.964911    0.026855   -0.024446   -0.539046
   12.400000    2.496116    2.752432    2.797428   -0.011473    0.192474   -0.443610
   12.500000    2.524006    2.836875    2.608276   -0.056292    0.201327   -0.328797
   12.600000    2.593599    2.915383    2.642038   -0.125402    0.098092   -0.391061
   12.700000    2.401334    2.803301    2.710601   -0.023198    0.157973   -0.383284
   12.800000    2.463349    2.765846    2.688194    0.067486   -0.011150   -0.328137
   12.900000    2.178578    2.719443    2.374376   -0.204567   -0.157659   -0.252110
   13.000000    2.260085    2.712945    2.336778   -0.090001   -0.104501   -0.152379
   13.100000    2.066429    2.617585    2.248665   -0.086906   -0.255189   -0.109666
   13.200000    2.118163    2.606560    2.202462   -0.083767   -0.289137   -0.076591
   13.300000    2.241049    2.800496    2.188390   -0.084860   -0.280242   -0.022187
   13.400000    1.895336    2.505743    2.008218   -0.118821   -0.260146   -0.076037
   13.500000    1.992570    2.566347    2.037206   -0.069135   -0.284310   -0.046435
   13.600000    2.061821    2.507826    1.996822   -0.172058   -0.088456   -0.023214
   13.700000    1.917686    2.238341    1.871606   -0.169649   -0.129003   -0.086917
   13.800000    1.863098    2.233435    1.870365   -0.174665   -0.068231   -0.066374
   13.900000    1.730927    2.066407    1.729936   -0.141576   -0.026801   -0.125959
   14.000000    1.690123    2.013869    1.865048   -0.143620   -0.054638   -0.103428
   14.100000    1.783069    1.935951    1.973075   -0.133353   -0.019867   -0.127896
   14.200000    1.616176    1.727890    1.938223   -0.145959    0.082523   -0.104444
   14.300000    1.689393    1.787735    2.043359   -0.206671    0.068891   -0.069517
   14.400000    1.565528    1.708137    1.783471   -0.183334    0.009712    0.045841
   14.500000    1.615544    1.765455    1.861291   -0.189981    0.059363    0.055076
   14.600000    1.547887    1.681837    1.667509   -0.106635    0.064336   -0.012132
   14.700000    1.605034    1.672952    1.672335   -0.158032    0.042551   -0.067000
   14.800000    1.546262    1.663331    1.646337   -0.202272    0.087582   -0.019624
   14.900000    1.595704    1.612613    1.591497   -0.141661    0.000097   -0.003256
   15.000000    1.468849    1.515019    1.490074   -0.163857   -0.012660    0.051634
   15.100000    1.637287    1.559752    1.516740   -0.168075   -0.039843    0.041610
   15.200000    1.540404    1.525769    1.439081   -0.115716   -0.066882    0.016655
   15.300000    1.458702    1.570935    1.491698   -0.102672   -0.046178   -0.011544
   15.400000    1.441582    1.481650    1.469213   -0.121336   -0.052880    0.017099
   15.500000    1.368739    1.506569    1.526429   -0.116961   -0.083071   -0.000211
   15.600000    1.472527    1.448035    1.674586   -0.036318   -0.079422   -0.118956
   15.700000    1.315696    1.390443    1.730492   -0.074474   -0.038402   -0.054637
   15.800000    1.297548    1.380611    1.610468   -0.026649   -0.057818   -0.047652
   15.900000    1.211023    1.307965    1.484463   -0.049623   -0.075762   -0.031442
   16.000000    1.296856    1.330539    1.643891    0.006149   -0.022441   -0.021180
   16.100000    1.218564    1.236158    1.585464   -0.021226    0.000843   -0.075546
   16.500000    1.248542    1.194051    1.491155   -0.038288   -0.035095   -0.038273
   17.000000    1.299600    1.353594    1.589691   -0.032065    0.062690   -0.003523
   17.500000    1.475459    1.437503    1.440586   -0.010090    0.021982    0.103046
   18.000000    1.498271    1.522016    1.523755   -0.010211    0.073072    0.093276
   18.500000    1.410827    1.512780    1.320577    0.034319    0.022087   -0.001901
   19.000000    1.328647    1.404644    1.431387    0.013065    0.041831    0.044032
   19.500000    1.402429    1.476694    1.421164   -0.022317    0.035337    0.064795
   20.000000    1.444965    1.443791    1.284361   -0.035403   -0.004674    0.006284
   20.500000    1.362503    1.507013    1.244785   -0.071804   -0.009083    0.028411
   21.000000    1.333986    1.334860    1.173677   -0.041709    0.035516    0.047510
   21.500000    1.333597    1.250729    1.222687   -0.041238   -0.010254   -0.005667
   22.000000    1.327935    1.155981    1.146541    0.062639    0.008454   -0.017792
   22.500000    1.296205    1.189142    1.246862   -0.007323    0.021027    0.005308
   23.000000    1.182020    1.068341    1.145281    0.039220    0.007803    0.038836
   23.500000    1.110551    1.061388    1.120634   -0.001838    0.023408    0.005111
```

Every transition under 30 eV was moved up by the 1.270 eV that brings the gap to HSE06's, with its dipole kept, and ε₁ was found again. That takes the mean static permittivity from 2.42 to 2.31, with principal values from 2.26 to 2.36.

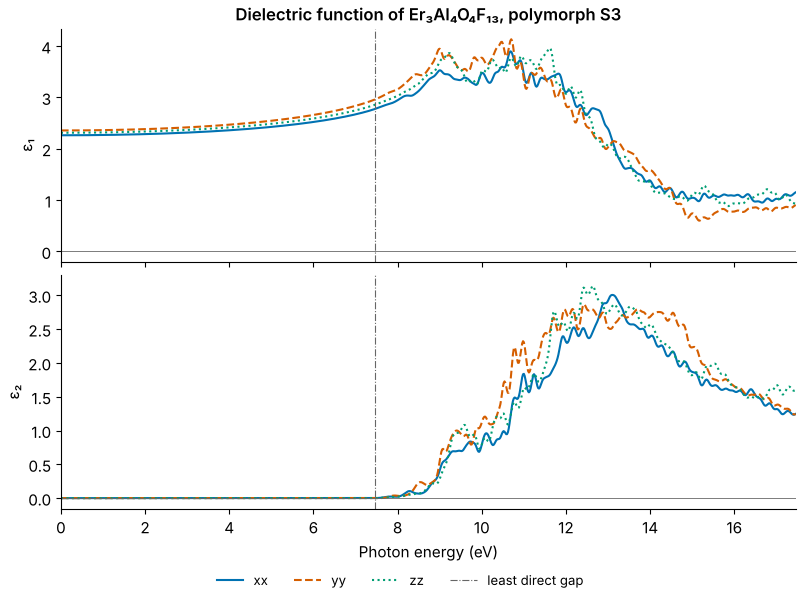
The real (top) and imaginary (bottom) diagonal parts of the dielectric tensor from independent transitions in r²SCAN+rVV10, moved up by 1.27 eV to HSE06's gap, smoothed by 0.05 eV.

The table gives the tensor that results, in the axes above, each value as a mean over 0.02 eV. The complex index is n + ik = √ε, the absorption coefficient is α = 4πk/λ, and the reflectance face on is |(√ε − 1)/(√ε + 1)|². In the table n, k and α are those of the mean of the tensor's diagonal, and R is the mean over its three principal polarisations.

| Energy (eV) | ε₁ xx | ε₁ yy | ε₁ zz | ε₁ xy | ε₁ xz | ε₁ yz | ε₂ xx | ε₂ yy | ε₂ zz | ε₂ xy | ε₂ xz | ε₂ yz | n | k | α (1/µm) | R (%) |
| --- | --- | --- | --- | --- | --- | --- | --- | --- | --- | --- | --- | --- | --- | --- | --- | --- |
| 0.0 | 2.26 | 2.36 | 2.31 | 0.01 | 0.01 | 0.01 | 0.00 | 0.00 | 0.00 | 0.00 | 0.00 | 0.00 | 1.520 | 0.000 | 0.00 | 4.3 |
| 0.5 | 2.26 | 2.36 | 2.31 | 0.01 | 0.01 | 0.01 | 0.00 | 0.00 | 0.00 | 0.00 | 0.00 | 0.00 | 1.520 | 0.000 | 0.00 | 4.3 |
| 1.0 | 2.27 | 2.36 | 2.32 | 0.01 | 0.01 | 0.01 | 0.00 | 0.00 | 0.00 | 0.00 | 0.00 | 0.00 | 1.522 | 0.000 | 0.00 | 4.3 |
| 1.5 | 2.27 | 2.37 | 2.32 | 0.01 | 0.01 | 0.01 | 0.00 | 0.00 | 0.00 | 0.00 | 0.00 | 0.00 | 1.524 | 0.000 | 0.00 | 4.3 |
| 2.0 | 2.28 | 2.38 | 2.34 | 0.01 | 0.01 | 0.01 | 0.00 | 0.00 | 0.00 | 0.00 | 0.00 | 0.00 | 1.528 | 0.000 | 0.00 | 4.4 |
| 2.5 | 2.30 | 2.40 | 2.35 | 0.01 | 0.01 | 0.01 | 0.00 | 0.00 | 0.00 | 0.00 | 0.00 | 0.00 | 1.532 | 0.000 | 0.00 | 4.4 |
| 3.0 | 2.31 | 2.42 | 2.37 | 0.01 | 0.01 | 0.01 | 0.00 | 0.00 | 0.00 | 0.00 | 0.00 | 0.00 | 1.538 | 0.000 | 0.00 | 4.5 |
| 3.5 | 2.33 | 2.44 | 2.39 | 0.01 | 0.01 | 0.01 | 0.00 | 0.00 | 0.00 | 0.00 | 0.00 | 0.00 | 1.545 | 0.000 | 0.00 | 4.6 |
| 4.0 | 2.36 | 2.47 | 2.42 | 0.01 | 0.02 | 0.01 | 0.00 | 0.00 | 0.00 | 0.00 | 0.00 | 0.00 | 1.554 | 0.000 | 0.00 | 4.7 |
| 4.5 | 2.39 | 2.50 | 2.45 | 0.01 | 0.02 | 0.01 | 0.00 | 0.00 | 0.00 | 0.00 | 0.00 | 0.00 | 1.564 | 0.000 | 0.00 | 4.8 |
| 5.0 | 2.43 | 2.55 | 2.49 | 0.01 | 0.02 | 0.01 | 0.00 | 0.00 | 0.00 | 0.00 | 0.00 | 0.00 | 1.577 | 0.000 | 0.00 | 5.0 |
| 5.5 | 2.47 | 2.60 | 2.53 | 0.01 | 0.02 | 0.01 | 0.00 | 0.00 | 0.00 | 0.00 | 0.00 | 0.00 | 1.591 | 0.000 | 0.00 | 5.2 |
| 6.0 | 2.52 | 2.66 | 2.59 | 0.02 | 0.02 | 0.01 | 0.00 | 0.00 | 0.00 | 0.00 | 0.00 | 0.00 | 1.609 | 0.000 | 0.00 | 5.5 |
| 6.5 | 2.59 | 2.74 | 2.66 | 0.02 | 0.03 | 0.01 | 0.00 | 0.00 | 0.00 | 0.00 | 0.00 | 0.00 | 1.631 | 0.000 | 0.00 | 5.8 |
| 6.6 | 2.60 | 2.75 | 2.67 | 0.02 | 0.03 | 0.01 | 0.00 | 0.00 | 0.00 | 0.00 | 0.00 | 0.00 | 1.636 | 0.000 | 0.00 | 5.8 |
| 6.7 | 2.62 | 2.77 | 2.69 | 0.02 | 0.03 | 0.01 | 0.00 | 0.00 | 0.00 | 0.00 | 0.00 | 0.00 | 1.641 | 0.000 | 0.00 | 5.9 |
| 6.8 | 2.63 | 2.79 | 2.71 | 0.02 | 0.03 | 0.01 | 0.00 | 0.00 | 0.00 | 0.00 | 0.00 | 0.00 | 1.647 | 0.000 | 0.00 | 6.0 |
| 6.9 | 2.65 | 2.81 | 2.73 | 0.02 | 0.03 | 0.01 | 0.00 | 0.00 | 0.00 | 0.00 | 0.00 | 0.00 | 1.652 | 0.000 | 0.00 | 6.0 |
| 7.0 | 2.67 | 2.83 | 2.75 | 0.02 | 0.03 | 0.01 | 0.00 | 0.00 | 0.00 | 0.00 | 0.00 | 0.00 | 1.658 | 0.000 | 0.00 | 6.1 |
| 7.1 | 2.69 | 2.86 | 2.77 | 0.02 | 0.03 | 0.01 | 0.00 | 0.00 | 0.00 | 0.00 | 0.00 | 0.00 | 1.665 | 0.000 | 0.00 | 6.2 |
| 7.2 | 2.71 | 2.88 | 2.79 | 0.03 | 0.04 | 0.01 | 0.00 | 0.00 | 0.00 | 0.00 | 0.00 | 0.00 | 1.672 | 0.000 | 0.00 | 6.3 |
| 7.3 | 2.73 | 2.91 | 2.81 | 0.03 | 0.04 | 0.01 | 0.00 | 0.00 | 0.00 | 0.00 | 0.00 | 0.00 | 1.679 | 0.000 | 0.00 | 6.4 |
| 7.4 | 2.76 | 2.94 | 2.84 | 0.03 | 0.04 | 0.01 | 0.00 | 0.00 | 0.00 | 0.00 | 0.00 | 0.00 | 1.687 | 0.000 | 0.00 | 6.5 |
| 7.5 | 2.79 | 2.97 | 2.87 | 0.03 | 0.04 | 0.01 | 0.00 | 0.00 | 0.00 | 0.00 | 0.00 | 0.00 | 1.696 | 0.000 | 0.01 | 6.7 |
| 7.6 | 2.82 | 3.01 | 2.90 | 0.03 | 0.05 | 0.01 | 0.00 | 0.00 | 0.00 | 0.00 | 0.00 | 0.00 | 1.705 | 0.001 | 0.07 | 6.8 |
| 7.7 | 2.85 | 3.05 | 2.93 | 0.03 | 0.05 | 0.01 | 0.01 | 0.00 | 0.01 | 0.00 | 0.01 | 0.00 | 1.716 | 0.003 | 0.21 | 6.9 |
| 7.8 | 2.87 | 3.10 | 2.96 | 0.02 | 0.04 | 0.00 | 0.03 | 0.02 | 0.02 | -0.01 | 0.02 | 0.00 | 1.725 | 0.006 | 0.49 | 7.1 |
| 7.9 | 2.90 | 3.12 | 2.99 | 0.03 | 0.04 | 0.01 | 0.02 | 0.04 | 0.02 | -0.02 | 0.01 | -0.01 | 1.734 | 0.008 | 0.61 | 7.2 |
| 8.0 | 2.94 | 3.15 | 3.03 | 0.04 | 0.03 | 0.02 | 0.02 | 0.04 | 0.02 | -0.01 | 0.01 | -0.02 | 1.744 | 0.008 | 0.61 | 7.3 |
| 8.1 | 3.00 | 3.22 | 3.08 | 0.04 | 0.02 | 0.02 | 0.04 | 0.03 | 0.02 | -0.02 | -0.01 | 0.00 | 1.760 | 0.008 | 0.66 | 7.6 |
| 8.2 | 3.04 | 3.29 | 3.12 | 0.06 | 0.04 | 0.01 | 0.08 | 0.04 | 0.04 | -0.03 | -0.02 | 0.01 | 1.775 | 0.015 | 1.29 | 7.8 |
| 8.3 | 3.03 | 3.36 | 3.16 | 0.09 | 0.06 | -0.01 | 0.12 | 0.07 | 0.05 | -0.03 | -0.04 | 0.00 | 1.784 | 0.022 | 1.85 | 7.9 |
| 8.4 | 3.06 | 3.45 | 3.22 | 0.11 | 0.08 | -0.03 | 0.07 | 0.14 | 0.05 | 0.03 | -0.02 | -0.04 | 1.801 | 0.023 | 2.00 | 8.2 |
| 8.5 | 3.11 | 3.43 | 3.24 | 0.08 | 0.07 | 0.03 | 0.06 | 0.24 | 0.06 | 0.06 | -0.01 | -0.07 | 1.807 | 0.032 | 2.80 | 8.3 |
| 8.6 | 3.21 | 3.42 | 3.35 | 0.03 | 0.10 | 0.04 | 0.07 | 0.23 | 0.10 | 0.05 | 0.01 | -0.07 | 1.825 | 0.037 | 3.22 | 8.5 |
| 8.7 | 3.31 | 3.51 | 3.44 | 0.01 | 0.07 | 0.04 | 0.11 | 0.18 | 0.14 | 0.00 | 0.05 | -0.07 | 1.850 | 0.039 | 3.42 | 8.9 |
| 8.8 | 3.38 | 3.63 | 3.47 | 0.06 | -0.01 | 0.09 | 0.22 | 0.23 | 0.24 | -0.06 | 0.02 | -0.10 | 1.871 | 0.062 | 5.51 | 9.2 |
| 8.9 | 3.42 | 3.76 | 3.52 | 0.13 | 0.02 | 0.10 | 0.26 | 0.26 | 0.19 | -0.05 | -0.07 | -0.04 | 1.889 | 0.063 | 5.67 | 9.5 |
| 9.0 | 3.59 | 4.08 | 3.72 | 0.24 | 0.07 | 0.07 | 0.38 | 0.50 | 0.25 | 0.02 | -0.13 | -0.08 | 1.950 | 0.096 | 8.79 | 10.5 |
| 9.1 | 3.41 | 3.55 | 3.74 | 0.05 | 0.17 | 0.25 | 0.52 | 0.63 | 0.43 | 0.04 | -0.10 | -0.06 | 1.894 | 0.139 | 12.80 | 9.8 |
| 9.2 | 3.46 | 3.88 | 3.87 | 0.17 | 0.23 | 0.24 | 0.61 | 0.77 | 0.58 | 0.00 | -0.12 | 0.04 | 1.940 | 0.168 | 15.67 | 10.5 |
| 9.3 | 3.39 | 3.76 | 3.77 | 0.19 | 0.29 | 0.19 | 0.78 | 0.99 | 1.03 | 0.14 | -0.01 | 0.10 | 1.923 | 0.243 | 22.90 | 10.6 |
| 9.4 | 3.36 | 3.62 | 3.56 | 0.17 | 0.42 | 0.05 | 0.72 | 1.08 | 1.01 | 0.17 | 0.02 | 0.23 | 1.890 | 0.248 | 23.65 | 10.1 |
| 9.5 | 3.29 | 3.52 | 3.56 | 0.10 | 0.43 | 0.06 | 0.70 | 1.00 | 1.04 | 0.23 | 0.18 | 0.05 | 1.875 | 0.243 | 23.41 | 9.9 |
| 9.6 | 3.44 | 3.67 | 3.46 | 0.10 | 0.37 | 0.07 | 0.77 | 0.86 | 1.22 | 0.24 | 0.39 | 0.08 | 1.894 | 0.251 | 24.39 | 10.2 |
| 9.7 | 3.43 | 3.42 | 3.39 | -0.09 | 0.21 | 0.01 | 0.84 | 0.78 | 0.85 | 0.22 | 0.41 | 0.04 | 1.860 | 0.221 | 21.74 | 9.7 |
| 9.8 | 3.35 | 3.90 | 3.45 | -0.05 | 0.08 | 0.11 | 0.72 | 0.74 | 0.87 | 0.08 | 0.34 | 0.00 | 1.899 | 0.205 | 20.34 | 10.1 |
| 9.9 | 3.14 | 3.57 | 3.12 | 0.02 | -0.09 | 0.08 | 0.62 | 1.02 | 0.68 | 0.05 | 0.26 | 0.07 | 1.822 | 0.212 | 21.30 | 9.0 |
| 10.0 | 3.52 | 3.82 | 3.55 | 0.06 | 0.07 | 0.13 | 0.84 | 1.16 | 0.80 | 0.12 | 0.24 | 0.08 | 1.921 | 0.243 | 24.66 | 10.6 |
| 10.1 | 3.37 | 3.60 | 3.40 | -0.08 | -0.05 | 0.02 | 0.99 | 1.26 | 0.96 | 0.04 | 0.29 | 0.16 | 1.880 | 0.285 | 29.12 | 10.3 |
| 10.2 | 3.24 | 3.75 | 3.75 | 0.00 | -0.01 | 0.03 | 0.94 | 1.07 | 0.81 | 0.00 | 0.12 | 0.03 | 1.908 | 0.246 | 25.47 | 10.4 |
| 10.3 | 3.52 | 3.80 | 3.64 | 0.20 | 0.14 | 0.13 | 0.77 | 1.07 | 1.19 | 0.05 | 0.21 | 0.06 | 1.930 | 0.262 | 27.37 | 10.8 |
| 10.4 | 3.40 | 3.84 | 3.43 | 0.04 | -0.03 | 0.04 | 0.88 | 1.47 | 1.24 | 0.22 | 0.35 | 0.28 | 1.911 | 0.313 | 32.96 | 10.9 |
| 10.5 | 3.67 | 4.36 | 3.71 | 0.19 | -0.01 | -0.03 | 1.12 | 1.80 | 1.42 | 0.21 | 0.26 | 0.15 | 2.011 | 0.360 | 38.32 | 12.5 |
| 10.6 | 3.68 | 3.66 | 3.47 | 0.05 | 0.08 | 0.09 | 0.80 | 1.45 | 0.96 | 0.24 | 0.17 | 0.06 | 1.919 | 0.279 | 29.96 | 10.8 |
| 10.7 | 4.03 | 4.40 | 3.87 | 0.13 | 0.09 | 0.18 | 1.40 | 1.81 | 1.37 | 0.33 | 0.46 | 0.13 | 2.058 | 0.371 | 40.25 | 13.3 |
| 10.8 | 3.55 | 3.31 | 3.49 | -0.24 | -0.08 | -0.08 | 1.55 | 2.57 | 1.61 | 0.49 | 0.44 | 0.19 | 1.922 | 0.497 | 54.40 | 12.9 |
| 10.9 | 3.77 | 3.90 | 3.82 | -0.05 | -0.02 | 0.26 | 1.43 | 1.98 | 1.32 | 0.30 | 0.37 | 0.25 | 1.997 | 0.395 | 43.66 | 12.7 |
| 11.0 | 3.37 | 3.29 | 3.75 | -0.28 | -0.13 | -0.07 | 2.09 | 2.53 | 1.84 | 0.41 | 0.44 | 0.49 | 1.943 | 0.554 | 61.74 | 13.7 |
| 11.1 | 3.35 | 3.22 | 3.85 | -0.39 | -0.18 | -0.22 | 1.51 | 1.59 | 1.61 | 0.07 | 0.30 | 0.20 | 1.908 | 0.412 | 46.31 | 11.7 |
| 11.2 | 3.80 | 3.54 | 3.90 | -0.09 | 0.03 | -0.16 | 1.73 | 2.11 | 1.77 | 0.18 | 0.41 | 0.25 | 1.992 | 0.469 | 53.27 | 13.3 |
| 11.3 | 3.13 | 3.48 | 3.50 | -0.25 | -0.36 | -0.19 | 1.62 | 2.03 | 1.75 | 0.12 | 0.33 | 0.04 | 1.896 | 0.475 | 54.44 | 12.1 |
| 11.4 | 3.50 | 3.71 | 3.76 | -0.18 | -0.32 | -0.08 | 1.68 | 2.30 | 1.76 | 0.14 | 0.41 | 0.16 | 1.973 | 0.485 | 56.05 | 13.2 |
| 11.5 | 3.32 | 3.42 | 3.84 | -0.25 | -0.41 | -0.13 | 1.71 | 2.41 | 1.91 | 0.25 | 0.33 | 0.23 | 1.948 | 0.516 | 60.18 | 13.3 |
| 11.6 | 3.34 | 3.27 | 3.98 | -0.39 | -0.58 | -0.22 | 1.71 | 2.18 | 2.06 | -0.04 | 0.23 | -0.02 | 1.947 | 0.510 | 59.95 | 13.1 |
| 11.7 | 3.37 | 3.03 | 3.60 | -0.16 | -0.48 | -0.18 | 1.97 | 2.95 | 2.99 | -0.02 | 0.13 | 0.03 | 1.948 | 0.677 | 80.24 | 14.9 |
| 11.8 | 3.39 | 2.84 | 3.08 | -0.36 | -0.47 | -0.12 | 2.07 | 2.39 | 2.45 | -0.04 | 0.04 | -0.01 | 1.867 | 0.617 | 73.82 | 13.3 |
| 11.9 | 3.42 | 3.27 | 3.26 | -0.20 | -0.42 | 0.00 | 2.47 | 2.55 | 2.51 | -0.16 | 0.07 | -0.06 | 1.933 | 0.650 | 78.36 | 14.4 |
| 12.0 | 3.10 | 2.72 | 3.00 | -0.09 | -0.38 | -0.25 | 2.23 | 2.76 | 2.48 | -0.16 | -0.03 | 0.13 | 1.843 | 0.675 | 82.11 | 13.8 |
| 12.1 | 3.20 | 2.94 | 3.32 | -0.04 | -0.43 | -0.08 | 2.42 | 2.75 | 2.51 | -0.16 | 0.06 | -0.02 | 1.899 | 0.674 | 82.62 | 14.3 |
| 12.2 | 2.94 | 2.43 | 2.91 | -0.03 | -0.53 | -0.23 | 2.56 | 2.90 | 2.86 | -0.02 | -0.06 | -0.09 | 1.827 | 0.759 | 93.86 | 14.9 |
| 12.3 | 2.92 | 2.79 | 3.14 | -0.06 | -0.39 | 0.02 | 2.33 | 2.41 | 2.63 | 0.00 | -0.09 | -0.16 | 1.842 | 0.667 | 83.13 | 13.5 |
| 12.4 | 2.85 | 2.74 | 2.94 | -0.08 | -0.35 | -0.02 | 2.65 | 3.09 | 3.41 | -0.13 | -0.12 | 0.18 | 1.873 | 0.815 | 102.39 | 16.0 |
| 12.5 | 2.66 | 2.39 | 2.65 | 0.03 | -0.40 | -0.26 | 2.32 | 2.70 | 2.92 | -0.09 | -0.08 | 0.03 | 1.769 | 0.749 | 94.86 | 14.1 |
| 12.6 | 2.82 | 2.36 | 2.67 | -0.01 | -0.42 | -0.18 | 2.36 | 2.79 | 3.07 | 0.06 | -0.21 | -0.14 | 1.790 | 0.765 | 97.71 | 14.5 |
| 12.7 | 2.78 | 2.22 | 2.11 | -0.02 | -0.43 | -0.07 | 2.51 | 2.67 | 2.91 | 0.10 | -0.15 | -0.01 | 1.726 | 0.780 | 100.43 | 14.3 |
| 12.8 | 2.82 | 2.27 | 2.19 | -0.03 | -0.32 | -0.04 | 2.58 | 2.50 | 2.82 | 0.08 | -0.16 | -0.05 | 1.733 | 0.759 | 98.48 | 13.9 |
| 12.9 | 2.52 | 1.99 | 2.00 | -0.08 | -0.44 | -0.02 | 2.86 | 2.82 | 2.78 | 0.08 | -0.37 | 0.03 | 1.691 | 0.833 | 108.87 | 14.8 |
| 13.0 | 2.51 | 2.11 | 2.23 | -0.16 | -0.23 | -0.17 | 2.80 | 2.39 | 2.65 | 0.06 | -0.28 | 0.11 | 1.696 | 0.771 | 101.54 | 13.7 |
| 13.1 | 2.15 | 2.19 | 2.10 | -0.01 | -0.35 | -0.17 | 2.92 | 2.37 | 2.78 | 0.01 | -0.31 | -0.04 | 1.672 | 0.805 | 106.87 | 14.1 |
| 13.2 | 1.87 | 2.08 | 1.79 | -0.09 | -0.26 | -0.13 | 2.94 | 2.54 | 2.84 | 0.14 | -0.31 | -0.09 | 1.624 | 0.853 | 114.17 | 14.7 |
| 13.3 | 1.73 | 2.06 | 1.78 | -0.17 | -0.17 | -0.11 | 2.82 | 2.70 | 2.66 | 0.10 | -0.50 | -0.16 | 1.605 | 0.849 | 114.46 | 14.4 |
| 13.4 | 1.48 | 1.82 | 1.76 | -0.23 | -0.16 | 0.05 | 2.64 | 2.65 | 2.71 | 0.08 | -0.37 | -0.24 | 1.556 | 0.857 | 116.35 | 14.4 |
| 13.5 | 1.57 | 1.88 | 1.66 | -0.20 | -0.13 | 0.14 | 2.57 | 2.69 | 2.84 | -0.07 | -0.42 | -0.02 | 1.565 | 0.863 | 118.08 | 14.5 |
| 13.6 | 1.57 | 1.88 | 1.48 | -0.21 | -0.03 | 0.17 | 2.59 | 2.71 | 2.77 | -0.01 | -0.49 | 0.04 | 1.548 | 0.869 | 119.76 | 14.6 |
| 13.7 | 1.50 | 1.78 | 1.32 | -0.17 | 0.12 | -0.06 | 2.56 | 2.87 | 2.82 | -0.02 | -0.38 | 0.14 | 1.530 | 0.898 | 124.73 | 15.1 |
| 13.8 | 1.48 | 1.59 | 1.35 | -0.19 | 0.04 | -0.21 | 2.51 | 2.76 | 2.65 | -0.10 | -0.35 | 0.11 | 1.499 | 0.880 | 123.07 | 14.6 |
| 13.9 | 1.21 | 1.40 | 1.25 | -0.06 | 0.14 | -0.15 | 2.46 | 2.78 | 2.48 | -0.04 | -0.35 | 0.10 | 1.443 | 0.891 | 125.50 | 14.6 |
| 14.0 | 1.40 | 1.52 | 1.26 | -0.11 | 0.16 | -0.29 | 2.42 | 2.67 | 2.62 | 0.02 | -0.38 | 0.09 | 1.469 | 0.874 | 124.04 | 14.4 |
| 14.1 | 1.20 | 1.49 | 1.07 | -0.32 | 0.20 | -0.32 | 2.39 | 2.77 | 2.50 | -0.03 | -0.32 | -0.15 | 1.431 | 0.892 | 127.42 | 14.9 |
| 14.2 | 1.29 | 1.41 | 1.13 | -0.14 | 0.26 | -0.16 | 2.20 | 2.78 | 2.34 | -0.23 | -0.22 | -0.11 | 1.420 | 0.859 | 123.69 | 13.9 |
| 14.3 | 1.18 | 1.31 | 1.12 | -0.10 | 0.20 | -0.27 | 2.35 | 2.78 | 2.31 | -0.07 | -0.15 | -0.16 | 1.408 | 0.882 | 127.80 | 14.4 |
| 14.4 | 1.18 | 1.19 | 1.12 | -0.10 | 0.20 | -0.16 | 2.07 | 2.59 | 2.31 | -0.06 | -0.13 | -0.31 | 1.372 | 0.848 | 123.75 | 13.5 |
| 14.5 | 1.27 | 1.30 | 1.04 | -0.14 | 0.20 | -0.04 | 2.16 | 2.74 | 2.21 | -0.06 | -0.02 | -0.28 | 1.390 | 0.853 | 125.33 | 13.7 |
| 14.6 | 0.99 | 0.90 | 0.98 | -0.16 | 0.10 | 0.01 | 2.12 | 2.65 | 2.07 | -0.09 | -0.03 | -0.25 | 1.310 | 0.870 | 128.73 | 13.9 |
| 14.7 | 1.14 | 0.95 | 1.11 | -0.11 | 0.09 | 0.04 | 1.91 | 2.47 | 2.00 | -0.09 | -0.09 | -0.27 | 1.312 | 0.810 | 120.68 | 12.5 |
| 14.8 | 1.17 | 0.82 | 1.03 | -0.19 | 0.10 | 0.17 | 2.07 | 2.66 | 2.06 | -0.12 | -0.07 | -0.26 | 1.320 | 0.858 | 128.69 | 13.7 |
| 14.9 | 0.95 | 0.54 | 0.92 | -0.14 | 0.05 | 0.14 | 1.93 | 2.27 | 1.86 | -0.18 | -0.06 | -0.06 | 1.220 | 0.828 | 125.04 | 13.1 |
| 15.0 | 1.04 | 0.79 | 1.09 | -0.12 | 0.05 | 0.11 | 1.87 | 2.26 | 1.81 | -0.20 | -0.08 | -0.12 | 1.260 | 0.784 | 119.24 | 11.9 |
| 15.1 | 1.03 | 0.69 | 1.14 | -0.04 | 0.03 | 0.12 | 1.87 | 2.26 | 1.95 | -0.15 | -0.09 | -0.08 | 1.264 | 0.803 | 122.90 | 12.5 |
| 15.2 | 0.97 | 0.58 | 1.15 | -0.07 | 0.06 | 0.11 | 1.60 | 1.95 | 1.66 | -0.15 | -0.14 | -0.05 | 1.195 | 0.727 | 111.92 | 10.8 |
| 15.3 | 1.18 | 0.66 | 1.32 | -0.06 | 0.07 | 0.11 | 1.77 | 2.00 | 1.97 | -0.12 | -0.15 | -0.05 | 1.272 | 0.752 | 116.57 | 11.4 |
| 15.4 | 1.00 | 0.61 | 1.15 | -0.08 | 0.14 | 0.16 | 1.69 | 1.83 | 1.93 | -0.14 | -0.12 | 0.00 | 1.215 | 0.747 | 116.64 | 11.3 |
| 15.5 | 1.12 | 0.75 | 1.14 | -0.09 | 0.16 | 0.09 | 1.66 | 1.75 | 2.00 | -0.17 | -0.10 | 0.05 | 1.239 | 0.728 | 114.42 | 10.7 |
| 15.6 | 1.04 | 0.75 | 0.91 | -0.03 | 0.20 | 0.05 | 1.68 | 1.74 | 1.97 | -0.19 | -0.04 | 0.08 | 1.206 | 0.744 | 117.71 | 11.1 |
| 15.7 | 1.10 | 0.83 | 1.00 | -0.02 | 0.15 | 0.08 | 1.60 | 1.74 | 1.81 | -0.20 | 0.08 | 0.04 | 1.214 | 0.707 | 112.49 | 10.1 |
| 15.8 | 1.12 | 0.82 | 0.91 | 0.04 | 0.04 | 0.04 | 1.67 | 1.81 | 1.86 | -0.16 | 0.03 | 0.10 | 1.218 | 0.731 | 117.01 | 10.7 |
| 15.9 | 1.12 | 0.79 | 0.91 | -0.02 | 0.04 | -0.02 | 1.58 | 1.68 | 1.65 | -0.11 | -0.03 | 0.05 | 1.188 | 0.689 | 110.99 | 9.7 |
| 16.0 | 1.06 | 0.75 | 0.92 | -0.03 | 0.11 | 0.00 | 1.59 | 1.65 | 1.67 | -0.18 | -0.04 | 0.05 | 1.179 | 0.694 | 112.51 | 9.9 |
| 16.1 | 1.15 | 0.81 | 0.96 | 0.02 | 0.09 | -0.07 | 1.60 | 1.64 | 1.62 | -0.22 | -0.02 | 0.05 | 1.197 | 0.677 | 110.51 | 9.5 |
| 16.2 | 1.02 | 0.76 | 0.91 | 0.03 | 0.12 | -0.07 | 1.55 | 1.59 | 1.56 | -0.15 | 0.01 | -0.01 | 1.163 | 0.673 | 110.53 | 9.4 |
| 16.3 | 1.15 | 0.81 | 1.00 | 0.04 | 0.07 | -0.07 | 1.51 | 1.49 | 1.48 | -0.18 | 0.04 | -0.02 | 1.178 | 0.635 | 104.83 | 8.5 |
| 16.4 | 1.04 | 0.85 | 1.05 | 0.10 | 0.03 | -0.05 | 1.68 | 1.56 | 1.56 | -0.16 | 0.04 | -0.07 | 1.195 | 0.669 | 111.26 | 9.2 |
| 16.5 | 0.97 | 0.87 | 1.10 | 0.08 | 0.02 | -0.02 | 1.50 | 1.51 | 1.45 | -0.12 | 0.02 | -0.07 | 1.175 | 0.633 | 105.78 | 8.4 |
| 16.6 | 1.00 | 0.80 | 1.12 | 0.06 | 0.02 | 0.00 | 1.48 | 1.55 | 1.51 | -0.13 | -0.02 | -0.05 | 1.178 | 0.643 | 108.16 | 8.7 |
| 16.7 | 0.92 | 0.80 | 1.13 | 0.09 | 0.01 | -0.01 | 1.34 | 1.42 | 1.42 | -0.11 | 0.02 | -0.05 | 1.148 | 0.608 | 102.89 | 8.0 |
| 16.8 | 1.06 | 0.83 | 1.24 | 0.12 | -0.05 | 0.02 | 1.40 | 1.52 | 1.58 | -0.10 | -0.03 | -0.06 | 1.199 | 0.626 | 106.60 | 8.4 |
| 16.9 | 0.90 | 0.74 | 1.07 | 0.11 | 0.06 | 0.03 | 1.34 | 1.35 | 1.53 | -0.03 | -0.08 | -0.08 | 1.135 | 0.620 | 106.13 | 8.3 |
| 17.0 | 1.06 | 0.87 | 1.11 | 0.08 | 0.05 | 0.03 | 1.34 | 1.39 | 1.76 | -0.08 | -0.04 | -0.05 | 1.188 | 0.630 | 108.49 | 8.4 |
| 17.1 | 0.99 | 0.81 | 0.96 | 0.09 | 0.05 | 0.04 | 1.25 | 1.36 | 1.55 | -0.02 | -0.05 | -0.07 | 1.138 | 0.609 | 105.61 | 8.0 |
| 17.2 | 1.14 | 0.87 | 1.15 | 0.09 | 0.05 | 0.08 | 1.26 | 1.31 | 1.54 | -0.02 | -0.03 | -0.07 | 1.179 | 0.582 | 101.44 | 7.4 |
| 17.3 | 1.08 | 0.86 | 1.04 | 0.05 | 0.01 | 0.09 | 1.30 | 1.35 | 1.69 | 0.01 | -0.05 | -0.02 | 1.172 | 0.617 | 108.27 | 8.1 |
| 17.4 | 1.12 | 0.87 | 0.94 | 0.03 | 0.03 | 0.09 | 1.19 | 1.20 | 1.54 | -0.03 | -0.08 | 0.01 | 1.142 | 0.573 | 100.98 | 7.2 |
| 17.5 | 1.13 | 0.88 | 0.80 | 0.06 | 0.08 | 0.04 | 1.28 | 1.23 | 1.47 | -0.03 | -0.10 | 0.04 | 1.132 | 0.586 | 104.00 | 7.5 |
| 18.0 | 1.36 | 1.22 | 1.16 | 0.05 | 0.11 | 0.09 | 1.25 | 1.22 | 1.50 | -0.05 | -0.02 | 0.00 | 1.238 | 0.535 | 97.61 | 6.6 |
| 18.5 | 1.34 | 1.20 | 0.97 | 0.03 | 0.10 | 0.04 | 1.30 | 1.36 | 1.33 | -0.04 | 0.04 | -0.06 | 1.213 | 0.548 | 102.83 | 6.8 |
| 19.0 | 1.17 | 1.17 | 0.97 | 0.03 | 0.07 | 0.05 | 1.43 | 1.45 | 1.44 | -0.03 | 0.03 | 0.01 | 1.207 | 0.595 | 114.60 | 7.7 |
| 19.5 | 1.11 | 1.02 | 0.89 | 0.01 | -0.06 | -0.01 | 1.52 | 1.63 | 1.38 | -0.06 | 0.04 | 0.06 | 1.187 | 0.636 | 125.65 | 8.5 |
| 20.0 | 0.99 | 0.80 | 0.86 | 0.03 | 0.04 | -0.03 | 1.32 | 1.32 | 1.34 | 0.03 | -0.02 | 0.02 | 1.113 | 0.596 | 120.81 | 7.7 |
| 20.5 | 1.06 | 0.87 | 0.75 | -0.02 | 0.02 | -0.03 | 1.37 | 1.37 | 1.44 | 0.03 | -0.02 | 0.04 | 1.128 | 0.617 | 128.16 | 8.2 |
| 21.0 | 0.97 | 0.86 | 0.73 | -0.01 | -0.01 | -0.02 | 1.45 | 1.42 | 1.45 | -0.01 | 0.00 | 0.01 | 1.125 | 0.641 | 136.44 | 8.7 |
| 21.5 | 0.86 | 0.69 | 0.67 | 0.03 | -0.01 | -0.01 | 1.29 | 1.42 | 1.23 | -0.04 | 0.01 | -0.02 | 1.060 | 0.619 | 134.99 | 8.4 |
| 22.0 | 0.81 | 0.55 | 0.68 | 0.00 | 0.06 | -0.02 | 1.40 | 1.47 | 1.12 | -0.03 | 0.01 | -0.06 | 1.042 | 0.637 | 141.96 | 8.9 |
| 22.5 | 0.69 | 0.49 | 0.70 | 0.05 | -0.04 | -0.01 | 1.35 | 1.27 | 1.18 | -0.03 | 0.07 | -0.07 | 1.010 | 0.627 | 142.97 | 8.9 |
| 23.0 | 0.71 | 0.57 | 0.64 | 0.03 | -0.01 | 0.05 | 1.34 | 1.15 | 1.16 | -0.03 | -0.04 | 0.05 | 1.005 | 0.606 | 141.21 | 8.4 |
| 23.5 | 0.70 | 0.52 | 0.68 | 0.06 | 0.07 | 0.03 | 1.31 | 1.16 | 1.14 | 0.02 | 0.04 | 0.02 | 0.999 | 0.603 | 143.51 | 8.4 |
| 24.0 | 0.52 | 0.39 | 0.58 | 0.04 | 0.00 | -0.01 | 1.17 | 1.02 | 1.23 | 0.02 | 0.03 | 0.04 | 0.933 | 0.610 | 148.50 | 9.3 |
| 24.5 | 0.51 | 0.44 | 0.46 | 0.01 | 0.00 | -0.05 | 1.24 | 1.16 | 1.14 | 0.00 | 0.05 | 0.04 | 0.933 | 0.633 | 157.10 | 9.8 |
| 25.0 | 0.39 | 0.34 | 0.48 | 0.04 | 0.03 | -0.05 | 1.07 | 0.99 | 1.08 | 0.02 | 0.03 | -0.02 | 0.872 | 0.600 | 152.09 | 9.8 |

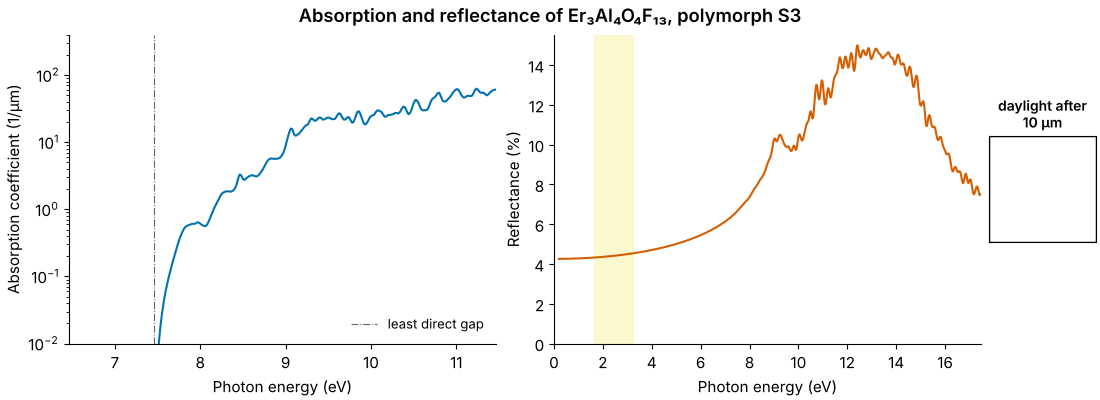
The absorption coefficient of the mean permittivity (left), and the reflectance face on as a mean over polarisations, smoothed by 0.05 eV (middle), moved up by 1.27 eV to HSE06's gap. Yellow marks the visible range. The square is the colour of daylight after 10 µm of the crystal, with no loss to reflection.

Daylight that has passed 10 µm of the crystal has the CIELAB coordinates L* 100, a* 0, b* 0, which is colourless. With no shift it has L* 100, a* 0, b* 0, which is colourless. Daylight and the eye are the CIE's standards, D65 and the observer of 1931.

These are the most prominent peaks of the mean ε₂ between bands below 17 eV, after smoothing by 0.1 eV. The shares are those of the transitions within 0.25 eV of each, by the shells on which they start and end.

| Energy (eV) | ε₂ | Largest shares |
| --- | --- | --- |
| 13.16 | 2.78 | F p → Er d 52% and O p → Er d 10% |

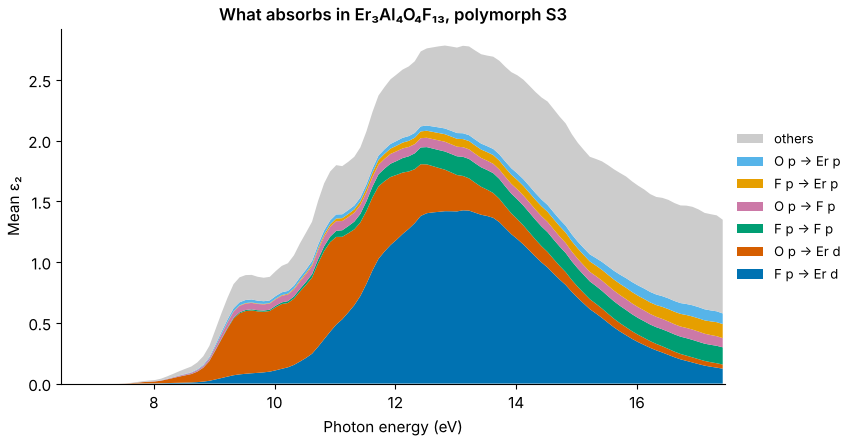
The mean ε₂, moved up by 1.27 eV to HSE06's gap, smoothed by 0.1 eV and split by the shells on which its transitions start and end. The shares are those at the coarser mesh's points, by the states' weights in the atoms' spheres.

#### Energy loss and films

A fast electron loses energy in proportion to −Im(1/ε), which peaks at a plasmon, where ε₁ passes through zero. A peak at which ε₁ stays far from zero comes from transitions between bands, and the main plasmon can lie above the range shown. Local fields, which are left out, move such peaks, and transitions above 30 eV count here only by their static part. The curve is highest near the end of its range, and isn't reliable there, since local fields can damp such a rise strongly and the calculated bands are running out.

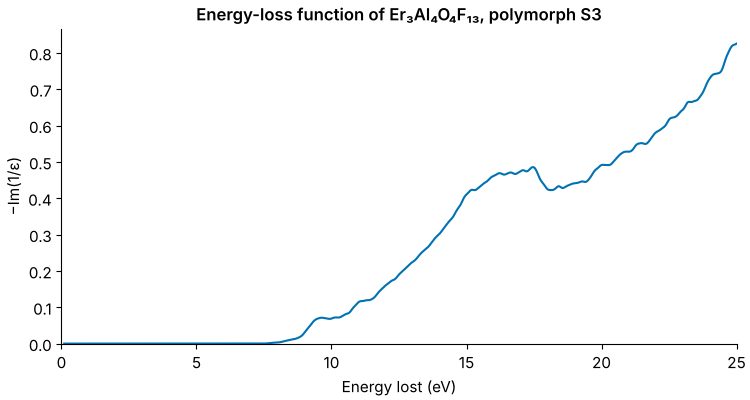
The loss function of the mean permittivity, as fast electrons would see it at small angles, moved up by 1.27 eV to HSE06's gap, smoothed by 0.1 eV.

A free-standing film of thickness d passes the share |(1 − r²) e^(iδ) / (1 − r² e^(2iδ))|² of the light, with r = (√ε − 1)/(√ε + 1) and δ = 2π √ε d/λ. The table gives it in %, for the mean permittivity.

| Wavelength (nm) | 50 nm | 200 nm | 1000 nm |
| --- | --- | --- | --- |
| 193 | 94.6 | 82.1 | 95.7 |
| 248 | 84.5 | 82.1 | 88.0 |
| 355 | 83.8 | 90.4 | 88.6 |
| 405 | 85.4 | 83.6 | 84.8 |
| 486 | 88.1 | 90.6 | 88.4 |
| 589 | 90.8 | 99.7 | 94.3 |
| 656 | 92.2 | 99.1 | 87.1 |
| 1064 | 96.6 | 84.9 | 96.8 |
| 1550 | 98.3 | 85.8 | 99.7 |
| 2500 | 99.3 | 91.8 | 93.2 |

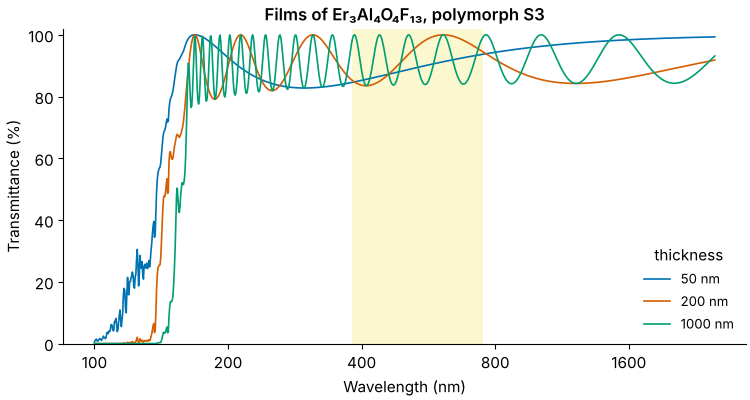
The transmittance of free-standing films of fine grains, with their interference fringes, moved up by 1.27 eV to HSE06's gap. Yellow marks the visible range.

#### Refractive index

Under the gap the principal indices are the roots of the tensor's eigenvalues, and the birefringence is the greatest less the least. The lattice's part, which lowers the index in the infrared, is left out.

| Wavelength (nm) | Least | Middle | Greatest | Mean | Birefringence |
| --- | --- | --- | --- | --- | --- |
| 193 | 1.602 | 1.628 | 1.652 | 1.627 | 0.050 |
| 248 | 1.555 | 1.577 | 1.597 | 1.576 | 0.041 |
| 355 | 1.527 | 1.546 | 1.563 | 1.545 | 0.036 |
| 405 | 1.521 | 1.540 | 1.556 | 1.539 | 0.035 |
| 486 | 1.515 | 1.534 | 1.550 | 1.533 | 0.034 |
| 589 | 1.511 | 1.529 | 1.545 | 1.529 | 0.034 |
| 656 | 1.510 | 1.528 | 1.543 | 1.527 | 0.034 |
| 1064 | 1.506 | 1.523 | 1.539 | 1.522 | 0.033 |
| 1550 | 1.504 | 1.522 | 1.537 | 1.521 | 0.033 |
| 2500 | 1.504 | 1.521 | 1.536 | 1.520 | 0.033 |
| 5000 | 1.503 | 1.521 | 1.536 | 1.520 | 0.033 |

The Abbe number is (n₅₈₉ − 1)/(n₄₈₆ − n₆₅₆) = 0.5286/0.00600 = 88. Infrared phonons and excitons, which are missing, would both lower it.

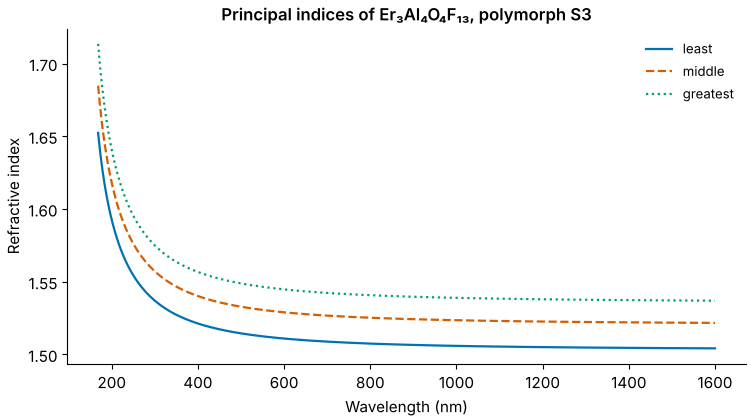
The three principal refractive indices where the crystal doesn't absorb by direct transitions, moved up by 1.27 eV to HSE06's gap. The lattice's part is left out.

Up to 5.60 eV the mean permittivity fits Sellmeier's form n² = 1.4668 + 0.8433 λ²/(λ² − 0.01059), with λ in µm, and misses by 6.6e-05 as a root mean square. From it come the group index, n − λ dn/dλ, and the dispersion of the group velocity, λ³/(2πc²) d²n/dλ². The lattice's part, which turns the dispersion negative in the infrared, is left out.

| Wavelength (nm) | Index | Group index | Dispersion (fs²/mm) |
| --- | --- | --- | --- |
| 248 | 1.577 | 1.711 | 221 |
| 355 | 1.545 | 1.600 | 115 |
| 405 | 1.539 | 1.579 | 94 |
| 486 | 1.533 | 1.560 | 74 |
| 589 | 1.529 | 1.547 | 58 |
| 656 | 1.527 | 1.541 | 51 |
| 1064 | 1.523 | 1.528 | 30 |
| 1550 | 1.521 | 1.524 | 20 |
| 2500 | 1.520 | 1.521 | 13 |

#### Excitons

The gap is indirect, so this is the exciton between the two band edges, and not the one that light makes directly. The band structure's run gave the edges' curvatures along x, y and z, as inverse masses in units of the free electron's: 0.283, 0.073, 0.199 for holes and 1.438, 1.260, 1.323 for electrons. Their means are 0.185 and 1.340, so the reduced mass is μ = 1/(0.185 + 1.340) = 0.656. With the electronic permittivity ε = 2.31, the hydrogen model binds an exciton by 13.606 eV × μ/ε² = 1672 meV, at a radius of 0.529 Å × ε/μ = 1.9 Å. That radius is under 8 Å, the least at which the model is trusted here, so the number only says that the exciton is tightly bound.

#### Error bars

Each value was found again from the coarser mesh's spectrum, and with the gap raised by its own error bar. Its error bar is the root of the sum of the two changes' squares. That covers the sampling of the Brillouin zone alone. The last column has each value with r²SCAN+rVV10's own gap, and so shows how much it hangs on the functional. Neither covers excitons, local fields or the lattice's motion.

|  | Finer mesh | Coarser mesh | Gap raised by its error bar | ± | With no shift |
| --- | --- | --- | --- | --- | --- |
| Mean electronic permittivity after the shift | 2.310 | 2.310 | 2.310 | 0.001 | 2.423 |
| Least principal permittivity | 2.259 | 2.259 | 2.259 | 0.001 | 2.365 |
| Greatest principal permittivity | 2.358 | 2.358 | 2.358 | 0.000 | 2.478 |
| Mean index at 589 nm | 1.5286 | 1.5284 | 1.5285 | 0.0002 | 1.5683 |
| Birefringence at 589 nm without local fields | 0.0338 | 0.0339 | 0.0338 | 0.0000 | 0.0382 |
| Abbe number | 88.2 | 88.2 | 88.2 | 0.1 | 69.4 |
| Energy at which absorption first reaches 1 per µm (eV) | 8.157 | 8.185 | 8.159 | 0.028 | 6.916 |
| Absorption 0.5 eV above the least direct gap (1/µm) | 0.64 | 0.71 | 0.64 | 0.07 | 0.53 |
| Absorption 1 eV above the least direct gap (1/µm) | 3.32 | 2.82 | 3.29 | 0.50 | 2.84 |
| Reflectance at 589 nm (%) | 4.37 | 4.37 | 4.37 | 0.00 | 4.90 |

The error bar of HSE06's gaps is the 0.0027 eV between its two meshes, and covers the mesh alone.

#### Limits

The shift rests on HSE06. Another hybrid can give another gap, which the error bars don't cover.

The exciton's radius is too small for the hydrogen model, so its binding is only a rough size.

Local fields differ between the axes, so they can change the birefringence by far more than its error bar here. A self-consistent response to a field includes them, and this spectrum doesn't.



Further known sources of error: the limited number of empty bands.

## Carrier masses of Er3Al4O4F13 (S3)

The bands are VASP's, in r²SCAN, with a Hubbard U where the polymorph has one.

The values are those of state S3, which stands for the polymorph.

### The bands

The cell, in Å, is the one relaxed in r²SCAN+rVV10, with 24 atoms. Tensors below are in its Cartesian frame, directions in square brackets are the nearest short multiples of its vectors, within 8°, and k-points are fractions of its reciprocal vectors.

```
    4.7039     0.0003    -0.0023
    0.2501     7.2195    -0.0089
    2.1585     1.0791     7.7723
```

The density was found in r²SCAN with spin–orbit coupling, in VASP, with plane waves to 500 eV on a 6×4×4 mesh. rVV10, which serves the forces, is left out.

VASP printed these iterations, with the energy, its change and the residuals:

```
       N       E                     dE             d eps       ncg     rms          rms(c)
DAV:   1    -0.288788370984E+03   -0.28879E+03   -0.55919E+00 72440   0.178E+01    0.414E+00
DAV:   2    -0.288720514001E+03    0.67857E-01   -0.52428E-01 71680   0.536E+00    0.356E+00
DAV:   3    -0.288650434225E+03    0.70080E-01   -0.73659E-01 71528   0.575E+00    0.226E+00
DAV:   4    -0.288638578492E+03    0.11856E-01   -0.10653E-01 71464   0.260E+00    0.208E+00
DAV:   5    -0.288642344393E+03   -0.37659E-02   -0.41620E-02 73008   0.159E+00    0.740E-01
DAV:   6    -0.288637196476E+03    0.51479E-02   -0.16716E-02 70232   0.108E+00    0.184E-01
DAV:   7    -0.288637194057E+03    0.24192E-05   -0.24629E-03 71024   0.300E-01    0.830E-02
DAV:   8    -0.288637210323E+03   -0.16267E-04   -0.54466E-05 33192   0.873E-02    0.650E-02
DAV:   9    -0.288637204730E+03    0.55934E-05   -0.37737E-05 32216   0.100E-01    0.230E-02
DAV:  10    -0.288637209615E+03   -0.48852E-05   -0.39150E-05 29680   0.876E-02    0.140E-02
DAV:  11    -0.288637212294E+03   -0.26793E-05   -0.31414E-05 28808   0.869E-02
   1 F= -.28863721E+03 E0= -.28863721E+03  d E =-.282464E-16  mag=    -0.0000    -0.0000    -0.0000
```

Transport needs the bands' slopes within a few kT of each edge, which a uniform mesh smooths over where a valley is narrow. So the levels were found on a 10×6×6 mesh. It wasn't refined, though some bands bend sharply, so a light valley may come out too heavy. The mesh has 184 distinct k-points. 10 valence and 4 conduction bands come within 1.2 eV of the edges, and BoltzTraP2 fitted each by a Fourier series that reaches 86 Å in real space. The density, the levels and the fit took 21392 s on 16 CPUs (AMD EPYC).

These are the levels in eV that VASP returned at the 160 k-points that come nearest to either edge, with the nearest first. V1 is the highest valence level and C1 the lowest conduction level.

| k | V3 | V2 | V1 | C1 | C2 | C3 |
| --- | --- | --- | --- | --- | --- | --- |
| (0, 0.5, 0) | 2.0325 | 2.2390 | 2.2390 | 8.7103 | 8.7103 | 9.6182 |
| (0, 0, 0) | 2.0152 | 2.2189 | 2.2189 | 8.4650 | 8.4650 | 9.1209 |
| (0, 0.333, 0) | 2.0283 | 2.2334 | 2.2348 | 8.6672 | 8.6749 | 9.3977 |
| (0, 0.5, 0.167) | 2.0336 | 2.2265 | 2.2268 | 8.7133 | 8.7172 | 9.6414 |
| (0, 0.167, 0) | 2.0198 | 2.2235 | 2.2248 | 8.5436 | 8.5504 | 9.1732 |
| (0, 0.333, −0.167) | 2.0275 | 2.2212 | 2.2226 | 8.6970 | 8.7080 | 9.5008 |
| (0, 0.333, 0.167) | 2.0320 | 2.2208 | 2.2223 | 8.6719 | 8.6755 | 9.4213 |
| (0.1, 0.5, 0) | 2.0214 | 2.2177 | 2.2186 | 8.7379 | 8.7393 | 9.6342 |
| (0.1, 0.5, 0.167) | 2.0269 | 2.2168 | 2.2177 | 8.7328 | 8.7372 | 9.6645 |
| (0.1, 0.333, 0) | 2.0146 | 2.2137 | 2.2154 | 8.7034 | 8.7103 | 9.4814 |
| (0.1, 0.333, 0.167) | 2.0218 | 2.2121 | 2.2139 | 8.6944 | 8.6987 | 9.4629 |
| (0, 0.167, −0.167) | 2.0199 | 2.2113 | 2.2126 | 8.6165 | 8.6268 | 9.2397 |
| (0, 0.167, 0.167) | 2.0246 | 2.2109 | 2.2123 | 8.5796 | 8.5833 | 9.2083 |
| (0.1, −0.333, 0) | 2.0196 | 2.2106 | 2.2118 | 8.7067 | 8.7148 | 9.4662 |
| (0.1, −0.333, 0.167) | 2.0222 | 2.2096 | 2.2108 | 8.7201 | 8.7312 | 9.5242 |
| (0, 0, 0.167) | 2.0181 | 2.2066 | 2.2069 | 8.5385 | 8.5426 | 9.1563 |
| (0.1, 0.167, 0) | 2.0066 | 2.2028 | 2.2044 | 8.6110 | 8.6191 | 9.2457 |
| (0, 0.5, 0.333) | 2.0343 | 2.2035 | 2.2039 | 8.7234 | 8.7274 | 9.7050 |
| (0.1, 0.167, 0.167) | 2.0124 | 2.2014 | 2.2030 | 8.6153 | 8.6207 | 9.2459 |
| (0.1, −0.167, 0) | 2.0108 | 2.2002 | 2.2012 | 8.6142 | 8.6204 | 9.2488 |
| (0.1, −0.167, 0.167) | 2.0122 | 2.1989 | 2.1998 | 8.6509 | 8.6601 | 9.2820 |
| (0, 0.333, −0.333) | 2.0297 | 2.1980 | 2.1995 | 8.7250 | 8.7361 | 9.6748 |
| (0, 0.333, 0.333) | 2.0345 | 2.1970 | 2.1988 | 8.7051 | 8.7083 | 9.5514 |
| (0.1, 0.5, −0.167) | 2.0183 | 2.1974 | 2.1984 | 8.7483 | 8.7514 | 9.6635 |
| (0.1, 0, 0) | 2.0047 | 2.1964 | 2.1970 | 8.5514 | 8.5541 | 9.1810 |
| (0.1, 0.5, 0.333) | 2.0291 | 2.1956 | 2.1965 | 8.7407 | 8.7443 | 9.7065 |
| (0.1, 0, 0.167) | 2.0070 | 2.1952 | 2.1957 | 8.5834 | 8.5849 | 9.1929 |
| (0.1, 0.333, −0.167) | 2.0111 | 2.1934 | 2.1950 | 8.7356 | 8.7461 | 9.6155 |
| (0, 0.5, 0.5) | 2.0338 | 2.1931 | 2.1931 | 8.7305 | 8.7305 | 9.7424 |
| (0.1, −0.333, −0.167) | 2.0202 | 2.1901 | 2.1917 | 8.7212 | 8.7252 | 9.5240 |
| (0.1, 0.333, 0.333) | 2.0261 | 2.1897 | 2.1915 | 8.7191 | 8.7224 | 9.5619 |
| (0.1, −0.333, 0.333) | 2.0251 | 2.1886 | 2.1901 | 8.7433 | 8.7534 | 9.6683 |
| (0, 0.167, −0.333) | 2.0244 | 2.1876 | 2.1890 | 8.7071 | 8.7182 | 9.4358 |
| (0, 0.167, 0.333) | 2.0294 | 2.1868 | 2.1884 | 8.6779 | 8.6817 | 9.3521 |
| (0, 0.333, 0.5) | 2.0327 | 2.1866 | 2.1883 | 8.7286 | 8.7358 | 9.6953 |
| (0.1, 0.167, −0.167) | 2.0060 | 2.1823 | 2.1839 | 8.6851 | 8.6959 | 9.3630 |
| (0, 0, 0.333) | 2.0235 | 2.1828 | 2.1830 | 8.6761 | 8.6824 | 9.3047 |
| (0.1, −0.167, −0.167) | 2.0149 | 2.1797 | 2.1810 | 8.6623 | 8.6658 | 9.3244 |
| (0.1, 0.167, 0.333) | 2.0185 | 2.1783 | 2.1801 | 8.6904 | 8.6941 | 9.3663 |
| (0.1, 0.5, −0.333) | 2.0190 | 2.1779 | 2.1790 | 8.7555 | 8.7596 | 9.7152 |
| (0.1, 0.5, 0.5) | 2.0243 | 2.1772 | 2.1781 | 8.7532 | 8.7543 | 9.7360 |
| (0.1, −0.167, 0.333) | 2.0175 | 2.1771 | 2.1780 | 8.7232 | 8.7325 | 9.4455 |
| (0, 0.167, 0.5) | 2.0290 | 2.1758 | 2.1773 | 8.7313 | 8.7382 | 9.5564 |
| (0.1, 0, −0.167) | 2.0082 | 2.1760 | 2.1767 | 8.6354 | 8.6410 | 9.2635 |
| (0.1, 0.333, −0.333) | 2.0141 | 2.1727 | 2.1741 | 8.7550 | 8.7668 | 9.6913 |
| (0.1, 0, 0.333) | 2.0134 | 2.1726 | 2.1732 | 8.6903 | 8.6938 | 9.3211 |
| (0.1, −0.333, −0.333) | 2.0215 | 2.1703 | 2.1725 | 8.7467 | 8.7501 | 9.6590 |
| (0.1, 0.333, 0.5) | 2.0220 | 2.1705 | 2.1722 | 8.7470 | 8.7554 | 9.6980 |
| (0.2, 0.5, 0.167) | 2.0049 | 2.1702 | 2.1722 | 8.7954 | 8.7988 | 9.6617 |
| (0.1, −0.333, 0.5) | 2.0237 | 2.1700 | 2.1720 | 8.7558 | 8.7617 | 9.7183 |
| (0, 0, 0.5) | 2.0261 | 2.1713 | 2.1713 | 8.7358 | 8.7358 | 9.4943 |
| (0.2, 0.333, 0.167) | 1.9963 | 2.1679 | 2.1701 | 8.7705 | 8.7749 | 9.6377 |
| (0.2, −0.333, 0.167) | 2.0021 | 2.1604 | 2.1625 | 8.7911 | 8.8006 | 9.6306 |
| (0.1, 0.167, −0.333) | 2.0114 | 2.1606 | 2.1622 | 8.7475 | 8.7600 | 9.5718 |
| (0.2, 0.5, 0) | 1.9941 | 2.1587 | 2.1609 | 8.8071 | 8.8085 | 9.6521 |
| (0.1, −0.167, −0.333) | 2.0195 | 2.1588 | 2.1604 | 8.7346 | 8.7376 | 9.4954 |
| (0.1, 0.167, 0.5) | 2.0181 | 2.1578 | 2.1596 | 8.7478 | 8.7571 | 9.5710 |
| (0.2, 0.333, 0) | 1.9847 | 2.1574 | 2.1596 | 8.7866 | 8.7925 | 9.6375 |
| (0.2, 0.167, 0.167) | 1.9845 | 2.1573 | 2.1590 | 8.7321 | 8.7386 | 9.4519 |
| (0.1, −0.167, 0.5) | 2.0206 | 2.1576 | 2.1589 | 8.7588 | 8.7633 | 9.6198 |
| (0.2, 0.5, 0.333) | 2.0115 | 2.1558 | 2.1577 | 8.7979 | 8.8007 | 9.7043 |
| (0.1, 0, −0.333) | 2.0140 | 2.1542 | 2.1549 | 8.7343 | 8.7408 | 9.4530 |
| (0.2, 0.333, 0.333) | 2.0046 | 2.1525 | 2.1547 | 8.7796 | 8.7845 | 9.6796 |
| (0.1, 0, 0.5) | 2.0171 | 2.1521 | 2.1527 | 8.7556 | 8.7592 | 9.5345 |
| (0.2, −0.167, 0.167) | 1.9887 | 2.1499 | 2.1511 | 8.7581 | 8.7659 | 9.4804 |
| (0.2, −0.333, 0) | 1.9955 | 2.1481 | 2.1503 | 8.7935 | 8.8012 | 9.6160 |
| (0.2, 0, 0.167) | 1.9794 | 2.1491 | 2.1498 | 8.7236 | 8.7257 | 9.3888 |
| (0.2, −0.333, 0.333) | 2.0085 | 2.1465 | 2.1486 | 8.8017 | 8.8101 | 9.6961 |
| (0.2, 0.167, 0) | 1.9772 | 2.1457 | 2.1474 | 8.7468 | 8.7538 | 9.4905 |
| (0.2, 0.167, 0.333) | 1.9927 | 2.1416 | 2.1435 | 8.7627 | 8.7691 | 9.5339 |
| (0.2, −0.167, 0) | 1.9866 | 2.1372 | 2.1385 | 8.7540 | 8.7606 | 9.4766 |
| (0.2, 0.5, −0.167) | 1.9874 | 2.1354 | 2.1379 | 8.8201 | 8.8225 | 9.6784 |
| (0.2, 0, 0) | 1.9778 | 2.1365 | 2.1370 | 8.7260 | 8.7287 | 9.4074 |
| (0.2, −0.167, 0.333) | 1.9964 | 2.1352 | 2.1366 | 8.7901 | 8.7972 | 9.5916 |
| (0.2, 0.333, −0.167) | 1.9787 | 2.1336 | 2.1358 | 8.8110 | 8.8207 | 9.6538 |
| (0.2, 0, 0.333) | 1.9870 | 2.1340 | 2.1350 | 8.7693 | 8.7717 | 9.4930 |
| (0.2, 0.5, 0.5) | 2.0043 | 2.1323 | 2.1343 | 8.8107 | 8.8138 | 9.7402 |
| (0.2, 0.333, 0.5) | 1.9998 | 2.1274 | 2.1292 | 8.8022 | 8.8117 | 9.7268 |
| (0.2, −0.333, −0.167) | 1.9930 | 2.1239 | 2.1268 | 8.8088 | 8.8130 | 9.6687 |
| (0.2, 0.5, −0.333) | 1.9907 | 2.1237 | 2.1261 | 8.8215 | 8.8257 | 9.7200 |
| (0.2, −0.333, 0.5) | 2.0048 | 2.1223 | 2.1251 | 8.8157 | 8.8208 | 9.7432 |
| (0.2, 0.167, −0.167) | 1.9765 | 2.1207 | 2.1223 | 8.7911 | 8.8011 | 9.6038 |
| (0.2, 0.333, −0.333) | 1.9853 | 2.1195 | 2.1213 | 8.8179 | 8.8300 | 9.6868 |
| (0.2, −0.333, −0.333) | 1.9957 | 2.1127 | 2.1159 | 8.8205 | 8.8229 | 9.7252 |
| (0.2, 0.167, 0.5) | 1.9941 | 2.1140 | 2.1158 | 8.8013 | 8.8126 | 9.6562 |
| (0.2, −0.167, −0.167) | 1.9907 | 2.1116 | 2.1132 | 8.7865 | 8.7899 | 9.5751 |
| (0.2, 0, −0.167) | 1.9827 | 2.1103 | 2.1107 | 8.7764 | 8.7801 | 9.5303 |
| (0.2, −0.167, 0.5) | 2.0002 | 2.1083 | 2.1100 | 8.8167 | 8.8218 | 9.7045 |
| (0.2, 0.167, −0.333) | 1.9847 | 2.1047 | 2.1063 | 8.8153 | 8.8289 | 9.6565 |
| (0.2, 0, 0.5) | 1.9935 | 2.1053 | 2.1062 | 8.8097 | 8.8169 | 9.6392 |
| (0.2, −0.167, −0.333) | 1.9962 | 2.0978 | 2.0997 | 8.8173 | 8.8197 | 9.6847 |
| (0.3, 0.5, 0.167) | 1.9807 | 2.0960 | 2.0990 | 8.8677 | 8.8691 | 9.6670 |
| (0.3, 0.333, 0.167) | 1.9694 | 2.0958 | 2.0987 | 8.8512 | 8.8554 | 9.6640 |
| (0.3, 0.5, 0.333) | 1.9941 | 2.0926 | 2.0954 | 8.8652 | 8.8683 | 9.6957 |
| (0.2, 0, −0.333) | 1.9904 | 2.0943 | 2.0949 | 8.8147 | 8.8223 | 9.6455 |
| (0.3, 0.333, 0.333) | 1.9840 | 2.0919 | 2.0947 | 8.8511 | 8.8567 | 9.6932 |
| (0.3, 0.167, 0.167) | 1.9559 | 2.0862 | 2.0887 | 8.8360 | 8.8413 | 9.6881 |
| (0.3, −0.333, 0.167) | 1.9791 | 2.0851 | 2.0884 | 8.8681 | 8.8747 | 9.6824 |
| (0.3, 0.167, 0.333) | 1.9668 | 2.0851 | 2.0875 | 8.8425 | 8.8495 | 9.7044 |
| (0.3, −0.333, 0.333) | 1.9896 | 2.0840 | 2.0871 | 8.8694 | 8.8766 | 9.7117 |
| (0.3, 0, 0.333) | 1.9574 | 2.0794 | 2.0817 | 8.8506 | 8.8548 | 9.7018 |
| (0.3, 0.333, 0) | 1.9513 | 2.0774 | 2.0805 | 8.8684 | 8.8729 | 9.6606 |
| (0.3, −0.167, 0.333) | 1.9707 | 2.0777 | 2.0805 | 8.8635 | 8.8703 | 9.7143 |
| (0.3, 0, 0.167) | 1.9508 | 2.0781 | 2.0803 | 8.8397 | 8.8414 | 9.6918 |
| (0.3, 0.5, 0) | 1.9638 | 2.0760 | 2.0796 | 8.8815 | 8.8821 | 9.6727 |
| (0.3, −0.167, 0.167) | 1.9629 | 2.0767 | 2.0795 | 8.8552 | 8.8613 | 9.6869 |
| (0.3, 0.5, 0.5) | 1.9917 | 2.0673 | 2.0702 | 8.8757 | 8.8810 | 9.7372 |
| (0.3, 0.333, 0.5) | 1.9839 | 2.0659 | 2.0686 | 8.8670 | 8.8761 | 9.7303 |
| (0.3, 0.167, 0) | 1.9448 | 2.0649 | 2.0677 | 8.8535 | 8.8580 | 9.6614 |
| (0.3, −0.333, 0) | 1.9694 | 2.0605 | 2.0643 | 8.8771 | 8.8832 | 9.6824 |
| (0.3, 0.333, −0.167) | 1.9445 | 2.0574 | 2.0605 | 8.8855 | 8.8932 | 9.6697 |
| (0.3, 0.5, −0.167) | 1.9546 | 2.0565 | 2.0605 | 8.8931 | 8.8951 | 9.6985 |
| (0.3, −0.333, 0.5) | 1.9904 | 2.0564 | 2.0600 | 8.8796 | 8.8873 | 9.7376 |
| (0.3, 0.167, 0.5) | 1.9715 | 2.0572 | 2.0599 | 8.8643 | 8.8753 | 9.6955 |
| (0.3, 0.5, −0.333) | 1.9677 | 2.0521 | 2.0557 | 8.8897 | 8.8947 | 9.7243 |
| (0.3, 0, 0) | 1.9491 | 2.0519 | 2.0541 | 8.8511 | 8.8535 | 9.6618 |
| (0.3, 0.333, −0.333) | 1.9616 | 2.0502 | 2.0530 | 8.8843 | 8.8948 | 9.6955 |
| (0.3, 0, 0.5) | 1.9660 | 2.0495 | 2.0521 | 8.8711 | 8.8804 | 9.6896 |
| (0.3, −0.167, 0) | 1.9616 | 2.0489 | 2.0517 | 8.8624 | 8.8689 | 9.6710 |
| (0.3, −0.167, 0.5) | 1.9782 | 2.0472 | 2.0503 | 8.8781 | 8.8872 | 9.7161 |
| (0.3, 0.167, −0.167) | 1.9432 | 2.0428 | 2.0455 | 8.8767 | 8.8851 | 9.6458 |
| (0.3, −0.333, −0.167) | 1.9635 | 2.0391 | 2.0435 | 8.8888 | 8.8936 | 9.6898 |
| (0.3, −0.333, −0.333) | 1.9726 | 2.0371 | 2.0416 | 8.8899 | 8.8959 | 9.7087 |
| (0.3, 0.167, −0.333) | 1.9591 | 2.0357 | 2.0384 | 8.8814 | 8.8938 | 9.6609 |
| (0.3, 0, −0.167) | 1.9529 | 2.0265 | 2.0289 | 8.8741 | 8.8798 | 9.6417 |
| (0.4, 0.5, 0.333) | 1.9775 | 2.0256 | 2.0280 | 8.9167 | 8.9195 | 9.7007 |
| (0.3, −0.167, −0.167) | 1.9643 | 2.0230 | 2.0258 | 8.8794 | 8.8857 | 9.6598 |
| (0.4, 0.333, 0.333) | 1.9684 | 2.0227 | 2.0250 | 8.9067 | 8.9115 | 9.6866 |
| (0.4, −0.333, 0.333) | 1.9704 | 2.0211 | 2.0241 | 8.9183 | 8.9250 | 9.7240 |
| (0.3, 0, −0.333) | 1.9642 | 2.0214 | 2.0239 | 8.8833 | 8.8933 | 9.6551 |
| (0.3, −0.167, −0.333) | 1.9732 | 2.0201 | 2.0233 | 8.8868 | 8.8952 | 9.6773 |
| (0.4, −0.167, 0.333) | 1.9500 | 2.0176 | 2.0209 | 8.9136 | 8.9201 | 9.7258 |
| (0.4, 0.167, 0.333) | 1.9508 | 2.0174 | 2.0199 | 8.9007 | 8.9063 | 9.6930 |
| (0.4, 0.5, 0.167) | 1.9562 | 2.0169 | 2.0199 | 8.9205 | 8.9211 | 9.6885 |
| (0.4, 0, 0.333) | 1.9384 | 2.0167 | 2.0195 | 8.9062 | 8.9093 | 9.7119 |
| (0.4, 0.333, 0.167) | 1.9441 | 2.0150 | 2.0174 | 8.9092 | 8.9131 | 9.6810 |
| (0.4, 0.5, 0.5) | 1.9850 | 2.0074 | 2.0097 | 8.9227 | 8.9273 | 9.7316 |
| (0.4, 0.333, 0.5) | 1.9778 | 2.0061 | 2.0085 | 8.9161 | 8.9219 | 9.7159 |
| (0.4, −0.333, 0.167) | 1.9596 | 2.0034 | 2.0076 | 8.9206 | 8.9253 | 9.7091 |
| (0.4, 0.167, 0.5) | 1.9583 | 2.0043 | 2.0069 | 8.9123 | 8.9191 | 9.6927 |
| (0.4, 0.5, 0) | 1.9267 | 2.0036 | 2.0068 | 8.9305 | 8.9308 | 9.7023 |
| (0.4, 0, 0.5) | 1.9439 | 2.0034 | 2.0063 | 8.9155 | 8.9225 | 9.6813 |
| (0.4, −0.333, 0.5) | 1.9757 | 2.0035 | 2.0063 | 8.9232 | 8.9320 | 9.7192 |
| (0.4, 0.333, 0) | 1.9142 | 2.0036 | 2.0058 | 8.9221 | 8.9250 | 9.6974 |
| (0.4, −0.167, 0.5) | 1.9550 | 2.0017 | 2.0050 | 8.9199 | 8.9298 | 9.6952 |
| (0.4, 0.167, 0.167) | 1.9346 | 2.0015 | 2.0044 | 8.9012 | 8.9053 | 9.6989 |
| (0.4, 0.5, −0.167) | 1.9198 | 1.9957 | 1.9987 | 8.9369 | 8.9387 | 9.7128 |
| (0.5, 0.5, 0.5) | 1.9640 | 1.9980 | 1.9980 | 8.9409 | 8.9409 | 9.7389 |
| (0.4, 0.333, −0.167) | 1.9134 | 1.9945 | 1.9965 | 8.9319 | 8.9360 | 9.7042 |
| (0.4, −0.167, 0.167) | 1.9472 | 1.9922 | 1.9960 | 8.9134 | 8.9182 | 9.7248 |
| (0.4, 0, 0.167) | 1.9341 | 1.9921 | 1.9954 | 8.9050 | 8.9065 | 9.7323 |
| (0.4, 0.5, −0.333) | 1.9560 | 1.9924 | 1.9953 | 8.9328 | 8.9369 | 9.7213 |
| (0.5, 0.333, 0.5) | 1.9592 | 1.9928 | 1.9946 | 8.9363 | 8.9417 | 9.7115 |
| (0.4, 0.333, −0.333) | 1.9546 | 1.9885 | 1.9902 | 8.9285 | 8.9344 | 9.7138 |
| (0.4, 0.167, 0) | 1.9102 | 1.9861 | 1.9887 | 8.9146 | 8.9166 | 9.6936 |
| (0.5, 0.5, 0.333) | 1.9542 | 1.9873 | 1.9887 | 8.9417 | 8.9428 | 9.7135 |
| (0.5, 0.167, 0.5) | 1.9447 | 1.9866 | 1.9883 | 8.9326 | 8.9382 | 9.6881 |
| (0.4, −0.333, 0) | 1.9377 | 1.9827 | 1.9873 | 8.9279 | 8.9326 | 9.7029 |
| (0.5, 0, 0.5) | 1.9340 | 1.9859 | 1.9859 | 8.9338 | 8.9338 | 9.6817 |
| (0.5, 0.5, 0.167) | 1.9127 | 1.9830 | 1.9840 | 8.9445 | 8.9454 | 9.7088 |

BoltzTraP2 returned 2.2390 eV for the valence band's top and 8.4650 eV for the conduction band's bottom. Their difference is a gap of 6.226 eV, against 6.171 eV in the run that relaxed the cell, which had rVV10 and other settings, and no spin–orbit coupling. The gap is left as it is, with no hybrid's correction.

A series can swing between its points, so 36 further k-points beside the edges were calculated and kept out of the fit:

| k | V1 calculated | V1 fitted | C1 calculated | C1 fitted |
| --- | --- | --- | --- | --- |
| (0.007, −0.005, 0.007) | 2.2188 | 2.2188 | 8.4655 | 8.4656 |
| (0.005, 0.026, −0.019) | 2.2188 | 2.2188 | 8.4686 | 8.4695 |
| (−0.019, 0.016, 0.047) | 2.2164 | 2.2165 | 8.4766 | 8.4772 |
| (−0.035, 0.068, −0.038) | 2.2173 | 2.2173 | 8.4941 | 8.4958 |
| (0.007, −0.005, 0.174) | 2.2064 | 2.2065 | 8.5431 | 8.5431 |
| (0.005, 0.026, 0.148) | 2.2098 | 2.2098 | 8.5210 | 8.5212 |
| (−0.019, 0.016, 0.214) | 2.1976 | 2.1976 | 8.5857 | 8.5856 |
| (−0.035, 0.068, 0.129) | 2.2069 | 2.2069 | 8.5352 | 8.5360 |
| (0.007, 0.162, 0.007) | 2.2245 | 2.2245 | 8.5389 | 8.5391 |
| (0.005, 0.193, −0.019) | 2.2261 | 2.2262 | 8.5692 | 8.5685 |
| (−0.019, 0.183, 0.047) | 2.2229 | 2.2230 | 8.5593 | 8.5591 |
| (−0.035, 0.235, −0.038) | 2.2259 | 2.2260 | 8.6140 | 8.6128 |
| (0.007, 0.162, 0.174) | 2.2117 | 2.2117 | 8.5791 | 8.5791 |
| (0.005, 0.193, 0.148) | 2.2167 | 2.2168 | 8.5853 | 8.5850 |
| (−0.019, 0.183, 0.214) | 2.2037 | 2.2037 | 8.6213 | 8.6208 |
| (−0.035, 0.235, 0.129) | 2.2151 | 2.2152 | 8.6219 | 8.6212 |
| (0.007, 0.329, 0.007) | 2.2346 | 2.2346 | 8.6639 | 8.6639 |
| (0.005, 0.359, −0.019) | 2.2359 | 2.2358 | 8.6814 | 8.6820 |
| (−0.019, 0.349, 0.047) | 2.2327 | 2.2327 | 8.6747 | 8.6750 |
| (−0.035, 0.401, −0.038) | 2.2350 | 2.2348 | 8.7007 | 8.7019 |
| (0.007, 0.329, −0.159) | 2.2226 | 2.2226 | 8.6948 | 8.6948 |
| (0.005, 0.359, −0.185) | 2.2208 | 2.2208 | 8.7070 | 8.7074 |
| (−0.019, 0.349, −0.12) | 2.2295 | 2.2294 | 8.6924 | 8.6927 |
| (−0.035, 0.401, −0.205) | 2.2214 | 2.2214 | 8.7152 | 8.7157 |
| (0.007, 0.495, 0.007) | 2.2390 | 2.2389 | 8.7103 | 8.7104 |
| (0.005, −0.474, −0.019) | 2.2387 | 2.2386 | 8.7087 | 8.7092 |
| (−0.019, −0.484, 0.047) | 2.2366 | 2.2365 | 8.7114 | 8.7120 |
| (−0.035, −0.432, −0.038) | 2.2364 | 2.2363 | 8.7043 | 8.7049 |
| (0.007, 0.495, 0.174) | 2.2265 | 2.2265 | 8.7129 | 8.7128 |
| (0.005, −0.474, 0.148) | 2.2296 | 2.2295 | 8.7129 | 8.7134 |
| (−0.019, −0.484, 0.214) | 2.2175 | 2.2176 | 8.7194 | 8.7195 |
| (−0.035, −0.432, 0.129) | 2.2256 | 2.2255 | 8.7159 | 8.7168 |
| (0.107, −0.005, 0.007) | 2.1943 | 2.1943 | 8.5617 | 8.5616 |
| (0.105, 0.026, −0.019) | 2.1938 | 2.1936 | 8.5660 | 8.5663 |
| (0.081, 0.016, 0.047) | 2.2063 | 2.2064 | 8.5206 | 8.5213 |
| (0.065, 0.068, −0.038) | 2.2088 | 2.2089 | 8.5268 | 8.5283 |

Over all the bands, weighted by how near each level is to its edge, the root mean square miss is 0.3 meV. The series doesn't overshoot the calculated edges.

### Valleys and band edges

A valley is a minimum of a band's distance from the gap. Minima with a barrier of under 15 meV between them count as one valley, which is placed at a point of symmetry if it holds one, and its depth is that of its lowest point. These lie within 0.3 eV of their edge. Copies are those that symmetry makes, less any that are joined in that way, and more copies or bands hold more carriers at the same energy. Each band here holds one electron to a cell, since the two spins are counted apart.

| Carriers | k | Depth (eV) | Copies | Bands |
| --- | --- | --- | --- | --- |
| holes | (0, 0.5, 0) | 0.000 | 1 | 2 |
| holes | (0, 0.5, 0.5) | 0.204 | 1 | 2 |
| electrons | (0, 0, 0) | 0.000 | 1 | 2 |

The highest valence band is 0.30 eV wide among the calculated points, and the lowest conduction band 0.48 eV.

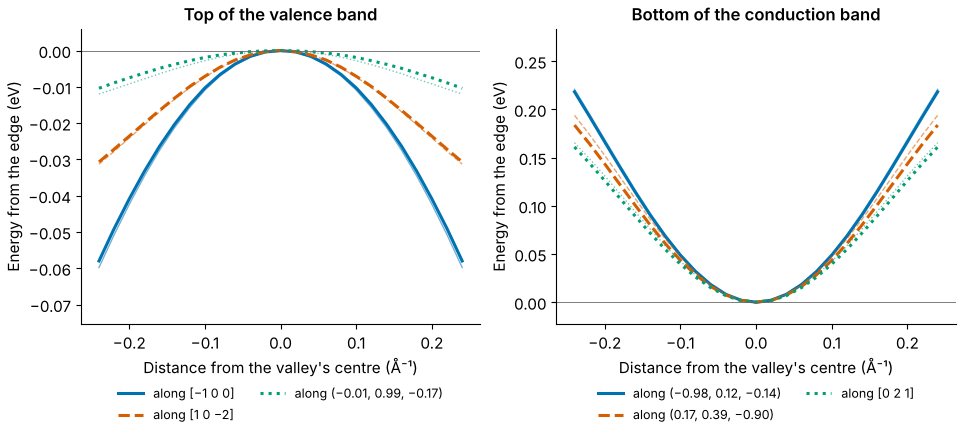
The interpolated bands of Er3Al4O4F13 (S3) near each edge, in r²SCAN with spin–orbit coupling, along the three principal axes of that side's conductivity. Thick lines are the band at the edge, and thin ones any of the next three that come into view. The two panels have their own scales.

The band at the holes' edge, in eV from that edge, through k = (0, 0.5, 0):

| Distance (Å⁻¹) | Along [−1 0 0] | Along [1 0 −2] | Along (−0.01, 0.99, −0.17) |
| --- | --- | --- | --- |
| −0.24 | −0.0580 | −0.0307 | −0.0104 |
| −0.22 | −0.0491 | −0.0272 | −0.0089 |
| −0.20 | −0.0409 | −0.0236 | −0.0075 |
| −0.18 | −0.0333 | −0.0200 | −0.0062 |
| −0.16 | −0.0264 | −0.0165 | −0.0049 |
| −0.14 | −0.0203 | −0.0131 | −0.0038 |
| −0.12 | −0.0149 | −0.0099 | −0.0028 |
| −0.10 | −0.0103 | −0.0071 | −0.0019 |
| −0.08 | −0.0066 | −0.0046 | −0.0012 |
| −0.06 | −0.0037 | −0.0026 | −0.0007 |
| −0.04 | −0.0016 | −0.0012 | −0.0003 |
| −0.02 | −0.0004 | −0.0003 | −0.0001 |
| 0.00 | 0.0000 | 0.0000 | 0.0000 |
| 0.02 | −0.0004 | −0.0003 | −0.0001 |
| 0.04 | −0.0016 | −0.0012 | −0.0003 |
| 0.06 | −0.0037 | −0.0026 | −0.0007 |
| 0.08 | −0.0066 | −0.0046 | −0.0012 |
| 0.10 | −0.0103 | −0.0071 | −0.0019 |
| 0.12 | −0.0149 | −0.0099 | −0.0028 |
| 0.14 | −0.0203 | −0.0131 | −0.0038 |
| 0.16 | −0.0264 | −0.0165 | −0.0049 |
| 0.18 | −0.0333 | −0.0200 | −0.0062 |
| 0.20 | −0.0409 | −0.0236 | −0.0075 |
| 0.22 | −0.0491 | −0.0272 | −0.0089 |
| 0.24 | −0.0580 | −0.0307 | −0.0104 |

Its rise is its mean move away from the gap at ±0.04 Å⁻¹, and a parabola has m/mₑ = 3.81 eV Å² × k² over that rise. These masses are the fitted series' at this one point, and the next section's average over all the warm carriers. A rise that is smaller than the fit's miss of 0.3 meV gives only a rough one.

| Along | Rise (meV) | Mass (mₑ) |
| --- | --- | --- |
| [−1 0 0] | 1.60 | 3.8 |
| [1 0 −2] | 1.20 | 5.1 |
| (−0.01, 0.99, −0.17) | 0.30 | 20 |

The band at the electrons' edge, in eV from that edge, through k = (0, 0, 0):

| Distance (Å⁻¹) | Along (−0.98, 0.12, −0.14) | Along (0.17, 0.39, −0.90) | Along [0 2 1] |
| --- | --- | --- | --- |
| −0.24 | 0.2182 | 0.1837 | 0.1610 |
| −0.22 | 0.1925 | 0.1641 | 0.1440 |
| −0.20 | 0.1662 | 0.1434 | 0.1261 |
| −0.18 | 0.1401 | 0.1221 | 0.1078 |
| −0.16 | 0.1146 | 0.1008 | 0.0895 |
| −0.14 | 0.0905 | 0.0801 | 0.0717 |
| −0.12 | 0.0684 | 0.0608 | 0.0548 |
| −0.10 | 0.0487 | 0.0434 | 0.0395 |
| −0.08 | 0.0319 | 0.0285 | 0.0261 |
| −0.06 | 0.0183 | 0.0163 | 0.0151 |
| −0.04 | 0.0082 | 0.0074 | 0.0068 |
| −0.02 | 0.0021 | 0.0019 | 0.0017 |
| 0.00 | 0.0000 | 0.0000 | 0.0000 |
| 0.02 | 0.0021 | 0.0019 | 0.0017 |
| 0.04 | 0.0082 | 0.0074 | 0.0068 |
| 0.06 | 0.0183 | 0.0163 | 0.0151 |
| 0.08 | 0.0319 | 0.0285 | 0.0261 |
| 0.10 | 0.0487 | 0.0434 | 0.0395 |
| 0.12 | 0.0684 | 0.0608 | 0.0548 |
| 0.14 | 0.0905 | 0.0801 | 0.0717 |
| 0.16 | 0.1146 | 0.1008 | 0.0895 |
| 0.18 | 0.1401 | 0.1221 | 0.1078 |
| 0.20 | 0.1662 | 0.1434 | 0.1261 |
| 0.22 | 0.1925 | 0.1641 | 0.1440 |
| 0.24 | 0.2182 | 0.1837 | 0.1610 |

Its rises and masses are found in the same way.

| Along | Rise (meV) | Mass (mₑ) |
| --- | --- | --- |
| (−0.98, 0.12, −0.14) | 8.20 | 0.74 |
| (0.17, 0.39, −0.90) | 7.40 | 0.82 |
| [0 2 1] | 6.80 | 0.90 |

### Effective masses

The mass that counts for conduction averages over every valley and band that the carriers occupy. With one time τ between collisions, σ = ne²τ/m, so the calculated σ/τ and n give the tensor 1/m without any knowledge of τ.

For holes at 300 K, BoltzTraP2 returned these densities and conductivities, with σ/τ in 10¹⁶ S/(m s):

| Fermi level into the band (eV) | Holes per cm³ | xx | xy | xz | yy | yz | zz |
| --- | --- | --- | --- | --- | --- | --- | --- |
| −0.280 | 1.09×10¹⁶ | 0.0079 | 0.0000 | −0.0004 | 0.0005 | 0.0003 | 0.0024 |
| −0.260 | 2.35×10¹⁶ | 0.0170 | 0.0001 | −0.0010 | 0.0011 | 0.0007 | 0.0053 |
| −0.240 | 5.10×10¹⁶ | 0.0369 | 0.0001 | −0.0021 | 0.0024 | 0.0016 | 0.0114 |
| −0.220 | 1.11×10¹⁷ | 0.0801 | 0.0003 | −0.0045 | 0.0052 | 0.0034 | 0.0248 |
| −0.200 | 2.40×10¹⁷ | 0.1735 | 0.0007 | −0.0098 | 0.0113 | 0.0073 | 0.0538 |
| −0.180 | 5.19×10¹⁷ | 0.3761 | 0.0015 | −0.0212 | 0.0244 | 0.0158 | 0.1165 |
| −0.160 | 1.13×10¹⁸ | 0.8148 | 0.0031 | −0.0459 | 0.0529 | 0.0342 | 0.2525 |
| −0.140 | 2.44×10¹⁸ | 1.7647 | 0.0068 | −0.0993 | 0.1144 | 0.0741 | 0.5465 |
| −0.120 | 5.27×10¹⁸ | 3.8178 | 0.0147 | −0.2146 | 0.2472 | 0.1602 | 1.1811 |
| −0.100 | 1.14×10¹⁹ | 8.2416 | 0.0316 | −0.4623 | 0.5323 | 0.3452 | 2.5442 |
| −0.080 | 2.45×10¹⁹ | 17.7078 | 0.0674 | −0.9888 | 1.1372 | 0.7383 | 5.4407 |
| −0.060 | 5.21×10¹⁹ | 37.6741 | 0.1410 | −2.0837 | 2.3909 | 1.5556 | 11.4604 |

Between those rows, the 1.0×10¹⁷ holes per cm³ of a net doping of 10¹⁷ have this σ/τ, in the same unit:

```
    0.072409     0.000280    -0.004077
    0.000280     0.004700     0.003045
   -0.004077     0.003045     0.022443
```

Dividing by ne²/mₑ = 0.2818, also in that unit, gives 1/m in 1/mₑ:

```
    0.25696     0.00099    -0.01447
    0.00099     0.01668     0.01080
   -0.01447     0.01080     0.07964
```

Its principal masses are 3.9 along [1 0 0], 12 along [−1 0 2] and over 30 along (−0.01, 0.99, −0.17). The conductivity mass of grains side by side is their harmonic mean, 8.49 mₑ. The Fermi level lies 0.223 eV from the edge, inside the gap, where one parabolic band of free electrons would hold 4.57×10¹⁵ per cm³. The density-of-states mass is therefore (1.00×10¹⁷/4.57×10¹⁵)^(2/3) = 7.82 mₑ.

With four different tenths of the k-points left out of the fit, though never the two at the edges, the conductivity mass is 8.494, 8.493, 8.498 and 8.497. Its largest change, 0.0058 mₑ, is taken as the error from the sampling.

For electrons at 300 K, BoltzTraP2 returned these densities and conductivities, with σ/τ in 10¹⁶ S/(m s):

| Fermi level into the band (eV) | Electrons per cm³ | xx | xy | xz | yy | yz | zz |
| --- | --- | --- | --- | --- | --- | --- | --- |
| −0.190 | 1.34×10¹⁶ | 0.0429 | −0.0009 | 0.0006 | 0.0340 | −0.0019 | 0.0373 |
| −0.170 | 2.91×10¹⁶ | 0.0929 | −0.0019 | 0.0012 | 0.0736 | −0.0041 | 0.0807 |
| −0.150 | 6.30×10¹⁶ | 0.2013 | −0.0041 | 0.0027 | 0.1595 | −0.0090 | 0.1749 |
| −0.130 | 1.37×10¹⁷ | 0.4358 | −0.0088 | 0.0058 | 0.3453 | −0.0194 | 0.3786 |
| −0.110 | 2.95×10¹⁷ | 0.9422 | −0.0191 | 0.0125 | 0.7464 | −0.0419 | 0.8185 |
| −0.090 | 6.37×10¹⁷ | 2.0305 | −0.0413 | 0.0269 | 1.6081 | −0.0903 | 1.7637 |
| −0.070 | 1.36×10¹⁸ | 4.3478 | −0.0885 | 0.0574 | 3.4405 | −0.1935 | 3.7753 |
| −0.050 | 2.89×10¹⁸ | 9.1865 | −0.1878 | 0.1205 | 7.2575 | −0.4091 | 7.9716 |
| −0.030 | 5.98×10¹⁸ | 18.9174 | −0.3899 | 0.2446 | 14.8952 | −0.8432 | 16.3938 |
| −0.010 | 1.19×10¹⁹ | 37.2502 | −0.7793 | 0.4687 | 29.1444 | −1.6631 | 32.1983 |
| +0.010 | 2.23×10¹⁹ | 68.6175 | −1.4712 | 0.8226 | 53.0993 | −3.0713 | 59.0413 |
| +0.030 | 3.87×10¹⁹ | 116.4720 | −2.5878 | 1.2912 | 88.5996 | −5.2296 | 99.4758 |
| +0.050 | 6.26×10¹⁹ | 181.9330 | −4.2307 | 1.7920 | 135.0700 | −8.1930 | 153.6660 |
| +0.070 | 9.48×10¹⁹ | 264.1070 | −6.4741 | 2.1899 | 189.8410 | −11.9113 | 219.5880 |

Between those rows, the 1.0×10¹⁷ electrons per cm³ of a net doping of 10¹⁷ have this σ/τ, in the same unit:

```
    0.3193    -0.0065     0.0042
   -0.0065     0.2530    -0.0142
    0.0042    -0.0142     0.2774
```

Dividing by ne²/mₑ = 0.2818, also in that unit, gives 1/m in 1/mₑ:

```
    1.133    -0.023     0.015
   -0.023     0.898    -0.050
    0.015    -0.050     0.984
```

Its principal masses are 0.88 along (0.98, −0.12, 0.14), 1.0 along (−0.17, −0.39, 0.90) and 1.1 along [0 2 1]. The conductivity mass of grains side by side is their harmonic mean, 0.995 mₑ. The Fermi level lies 0.138 eV from the edge, inside the gap, where one parabolic band of free electrons would hold 1.20×10¹⁷ per cm³. The density-of-states mass is therefore (1.00×10¹⁷/1.20×10¹⁷)^(2/3) = 0.885 mₑ.

With four different tenths of the k-points left out of the fit, though never the two at the edges, the conductivity mass is 0.9976, 0.9917, 0.9949 and 0.9951. Its largest change, 0.0033 mₑ, is taken as the error from the sampling. BoltzTraP2's four fits and sums, for both carriers, took 30 s on 4 CPUs (Intel Xeon).

Hotter carriers reach further from the edge, where a band is no longer a parabola and other valleys begin:

| Carriers | T (K) | Lightest | Middle | Heaviest | Conductivity mass | Density-of-states mass |
| --- | --- | --- | --- | --- | --- | --- |
| holes | 300 | 3.87 | 12.5 | over 30 | 8.49 | 7.82 |
| holes | 600 | 4.61 | 23.2 | over 30 | 11.2 | 7.13 |
| holes | 900 | 5.91 | over 30 | over 30 | 14.7 | 6.68 |
| electrons | 300 | 0.879 | 0.997 | 1.14 | 0.995 | 0.885 |
| electrons | 600 | 1.23 | 1.59 | 1.96 | 1.54 | 1.11 |
| electrons | 900 | 1.82 | 2.86 | 3.70 | 2.57 | 1.41 |

### The undoped crystal

A band holds carriers as N = 2(m kT/2πħ²)^(3/2) levels at its edge would, with m the density-of-states mass above. Heat then excites nᵢ = √(N_c N_v) exp(−E_g/2kT) of each kind. The gap is 6.226 eV, as these bands have it, with no hybrid's correction, which may make nᵢ too high, and is kept at its value for atoms at rest.

| T (K) | N_c (per cm³) | N_v (per cm³) | E_g/2kT | nᵢ (per cm³) | Fermi level above the valence top (eV) |
| --- | --- | --- | --- | --- | --- |
| 300 | 2.09×10¹⁹ | 5.49×10²⁰ | 120.42 | 5.42×10⁻³³ | 3.155 |
| 600 | 8.29×10¹⁹ | 1.35×10²¹ | 60.21 | 2.38×10⁻⁶ | 3.185 |
| 900 | 2.19×10²⁰ | 2.25×10²¹ | 40.14 | 2600 | 3.203 |

### The Hall effect

With one kind of carrier alone, a Hall measurement gives n/r in place of the carriers' density n. With one time between collisions, the factor r is 1 for a single parabolic band, and departs from it where bands are warped or where light and heavy carriers conduct together. The sums were taken on a mesh of 125×75×63. For each carrier, S is the sum of v²(−∂f/∂E) along an axis, in 1/mₑ, and A is that of the slopes times the band's curvature in the plane of two axes, in 1/mₑ². For a field along axis 3, r₃ = A₁₂/(S₁S₂), and likewise for the others. None is given where the carriers would have to move along an axis with a mass over 3, since they would hop. A time that changes with energy would raise r. The fit and these sums took 38 s on 16 CPUs (Intel Xeon).

For electrons, axes 1, 2 and 3 lie along (−0.98, 0.12, −0.14), (0.17, 0.39, −0.90) and [0 2 1].

| T (K) | Per cm³ | S₁ | S₂ | S₃ | A₂₃ | A₁₃ | A₁₂ | r₁ | r₂ | r₃ |
| --- | --- | --- | --- | --- | --- | --- | --- | --- | --- | --- |
| 300 | 10¹⁷ | 1.138 | 1.003 | 0.8739 | 0.9109 | 1.024 | 1.169 | 1.04 | 1.03 | 1.02 |
| 300 | 10¹⁹ | 1.120 | 0.9825 | 0.8512 | 0.8713 | 0.9833 | 1.129 | 1.04 | 1.03 | 1.03 |
| 300 | 10²⁰ | 0.9838 | 0.8275 | 0.6865 | 0.6083 | 0.7099 | 0.8480 | 1.07 | 1.05 | 1.04 |
| 600 | 10¹⁷ | 0.8121 | 0.6281 | 0.5126 | 0.4508 | 0.5290 | 0.6327 | 1.40 | 1.27 | 1.24 |
| 600 | 10¹⁹ | 0.8024 | 0.6170 | 0.5019 | 0.4372 | 0.5144 | 0.6169 | 1.41 | 1.28 | 1.25 |
| 600 | 10²⁰ | 0.7268 | 0.5298 | 0.4195 | 0.3382 | 0.4068 | 0.4984 | 1.52 | 1.33 | 1.30 |
| 900 | 10¹⁷ | 0.5443 | 0.3517 | 0.2726 | 0.2143 | 0.2601 | 0.3209 | 2.24 | 1.75 | 1.68 |
| 900 | 10¹⁹ | 0.5403 | 0.3475 | 0.2688 | 0.2103 | 0.2556 | 0.3158 | 2.26 | 1.76 | 1.69 |
| 900 | 10²⁰ | 0.5076 | 0.3125 | 0.2379 | 0.1787 | 0.2200 | 0.2749 | 2.41 | 1.82 | 1.74 |

### Limits

A mass's error bar is its largest change when a tenth of the k-points is left out of the fit. That covers the sampling alone, and not the functional or the model. The 4f electrons are held in the core, so their levels and moments, which may trap or scatter carriers, are left out. No Boltzmann mobility is given for holes. The holes' conductivity mass is over 3 electron masses, so they would go only about an atomic spacing between collisions, and band transport doesn't describe them. No Boltzmann mobility is given for electrons. It would need the static permittivity and the elastic constants of this cell from DFT. Whether the crystal can be doped is a question for its defects.

